# Simulated properties of CsZnCuF4, polymorph S2

The nominal charges in CsZnCuF4 are Cs +1, Zn +2, Cu +1 and F -1. A structure search gave the polymorphs and their orderings their names. “The learned potential” is the interatomic potential of that search. Our DFT code, like VASP, is a plane-wave DFT code. These logs supplement a report on the compound, whose other calculations supply the inputs that aren't derived here.

S2, an ordered state, as relaxed in r²SCAN+rVV10 with no U, in fractional coordinates:
P-1; a 6.198, b 7.217, c 20.288, α 87.4, β 88.5, γ 86.1
Cs 2i 0.287 0.042 0.069
Cs 2i 0.692 0.486 0.813
Cs 2i 0.238 0.050 0.568
Cs 2i 0.756 0.464 0.314
Zn 2i 0.472 0.013 0.750
Zn 2i 0.970 0.013 0.748
Zn 2i 0.810 0.766 0.113
Zn 2i 0.744 0.790 0.611
Cu 2i 0.211 0.535 0.995
Cu 2i 0.198 0.732 0.887
Cu 1g 0.000 0.500 0.500
Cu 1h 0.500 0.500 0.500
Cu 2i 0.261 0.702 0.395
F 2i 0.217 0.957 0.927
F 2i 0.372 0.335 0.959
F 2i 0.170 0.506 0.849
F 2i 0.970 0.161 0.828
F 2i 0.560 0.831 0.170
F 2i 0.269 0.130 0.209
F 2i 0.928 0.294 0.951
F 2i 0.765 0.153 0.215
F 2i 0.269 0.934 0.430
F 2i 0.469 0.286 0.458
F 2i 0.241 0.482 0.354
F 2i 0.029 0.141 0.331
F 2i 0.502 0.852 0.671
F 2i 0.212 0.153 0.707
F 2i 0.012 0.288 0.455
F 2i 0.705 0.178 0.712
Cs has 6 to 10 F at 2.79–3.39 Å (uncounted ones from 3.39); Zn has 6 F at 1.94–2.12 Å; Cu has 2 or 3 F at 1.82–2.20 Å.
By those neighbours, the Cs polyhedra share corners, edges and faces with one another and form a three-dimensional network; the Zn polyhedra share corners and edges with one another and form chains; no two Cu share an anion. All the bonds between cations and anions together form a three-dimensional network.

A calculation below may use another cell or other axes, or relax the structure again.

## Charges and bonding of CsZnCuF4 in polymorph S2

It is one ordered structure, in space group P-1.

Bader's analysis divides space at the surfaces across which the electron density has no gradient, so that each nucleus has a basin. The basins were found in the density of all electrons, rebuilt from the projector-augmented waves, with the weights of Yu and Trinkle in critic2. The smooth valence density was then added up in them, since a grid can't resolve the cusps at the nuclei.

The cell has 56 atoms, and these vectors in Å, which fix the axes x, y and z and all fractional coordinates: a₁ = (6.1974, 0.0443, -0.0066); a₂ = (0.4409, 7.2029, 0.0782); a₃ = (0.5571, 0.6778, 20.2693). The density is that of r²SCAN+rVV10 in VASP at 600 eV, on a 3×3×1 mesh of k-points, and is tabulated on a grid of 108×128×360 points.

```
       N       E                     dE             d eps       ncg     rms          rms(c)
DAV:   1    -0.584794952252E+03   -0.58479E+03   -0.20684E+01  5010   0.386E+01    0.178E+01
DAV:   2    -0.583751341683E+03    0.10436E+01   -0.17561E+01  4185   0.515E+01    0.134E+01
DAV:   3    -0.582831470856E+03    0.91987E+00   -0.42513E+00  3930   0.157E+01    0.437E+00
DAV:   4    -0.582719573515E+03    0.11190E+00   -0.79084E-01  4620   0.712E+00    0.277E+00
DAV:   5    -0.582740375304E+03   -0.20802E-01   -0.29326E-01  5415   0.290E+00    0.238E+00
DAV:   6    -0.582736230858E+03    0.41444E-02   -0.10911E-01  4425   0.222E+00    0.823E-01
DAV:   7    -0.582732419011E+03    0.38118E-02   -0.26258E-02  4365   0.128E+00    0.456E-01
DAV:   8    -0.582732685888E+03   -0.26688E-03   -0.85885E-03  5490   0.480E-01    0.374E-01
DAV:   9    -0.582732634267E+03    0.51621E-04   -0.17357E-03  5445   0.314E-01    0.182E-01
DAV:  10    -0.582732635801E+03   -0.15341E-05   -0.69406E-04  4470   0.174E-01    0.108E-01
DAV:  11    -0.582732585460E+03    0.50341E-04   -0.18997E-04  3225   0.127E-01    0.366E-02
DAV:  12    -0.582732589200E+03   -0.37400E-05   -0.67467E-05  2865   0.472E-02
   1 F= -.58273259E+03 E0= -.58273259E+03  d E =-.117069E-12
```

This is critic2's table, with the atoms in order of atomic number. Volumes are in bohr³, each of 0.14818 Å³. The last column has the valence electrons in each basin, and the columns cp, ncp and mult, which label the sites, aren't used. Nor are Pop and Lap, the sums of the whole density and its Laplacian, which the cusps spoil.

```
* Integrated atomic properties
# Integrable properties 1 to 4
# Id   cp   ncp   Name  Z   mult     Volume            Pop             Lap          electrons
  1    1    1      F    9   --   9.19643332E+01  9.73410535E+00  4.87523726E-01  7.76256620E+00
  2    2    2      F    9   --   9.86883750E+01  9.82766581E+00  6.28496932E-02  7.75849912E+00
  3    3    3      F    9   --   9.53322490E+01  9.72027753E+00 -2.63425877E-01  7.75640683E+00
  4    4    3      F    9   --   9.53322490E+01  9.72027753E+00 -2.63425877E-01  7.75640683E+00
  5    5    4      F    9   --   8.78594388E+01  9.77646631E+00 -5.61011850E-02  7.78235668E+00
  6    6    5      F    9   --   9.08619965E+01  9.75612312E+00 -4.11834096E-02  7.78521544E+00
  7    7    4      F    9   --   8.78594388E+01  9.77646631E+00 -5.61011850E-02  7.78235668E+00
  8    8    5      F    9   --   9.08619965E+01  9.75612312E+00 -4.11834096E-02  7.78521544E+00
  9    9    6      F    9   --   9.51184546E+01  9.83738577E+00  2.39101667E-01  7.79790871E+00
  10   10   6      F    9   --   9.51184546E+01  9.83738577E+00  2.39101667E-01  7.79790871E+00
  11   11   7      F    9   --   9.19094028E+01  9.74894743E+00  8.00764057E-02  7.75483069E+00
  12   12   2      F    9   --   9.86883750E+01  9.82766581E+00  6.28496931E-02  7.75849912E+00
  13   13   7      F    9   --   9.19094028E+01  9.74894743E+00  8.00764059E-02  7.75483069E+00
  14   14   8      F    9   --   9.13339741E+01  9.74822571E+00  4.37159599E-02  7.79157177E+00
  15   15   8      F    9   --   9.13339741E+01  9.74822571E+00  4.37159599E-02  7.79157177E+00
  16   16   1      F    9   --   9.19643332E+01  9.73410535E+00  4.87523726E-01  7.76256620E+00
  17   17   9      F    9   --   8.98289515E+01  9.76611068E+00  1.63108167E-01  7.75867537E+00
  18   18   10     F    9   --   9.13937912E+01  9.71683494E+00 -4.90680189E-02  7.74529435E+00
  19   19   11     F    9   --   9.52009683E+01  9.73535661E+00  3.43396246E-01  7.75168218E+00
  20   20   11     F    9   --   9.52009683E+01  9.73535661E+00  3.43396243E-01  7.75168218E+00
  21   21   12     F    9   --   8.82153692E+01  9.84520372E+00  1.15016455E-02  7.78342445E+00
  22   22   13     F    9   --   8.93347518E+01  9.78136542E+00  2.05510655E-02  7.78342147E+00
  23   23   12     F    9   --   8.82153692E+01  9.84520372E+00  1.15016455E-02  7.78342445E+00
  24   24   13     F    9   --   8.93347518E+01  9.78136542E+00  2.05510655E-02  7.78342147E+00
  25   25   14     F    9   --   9.54235307E+01  9.77652460E+00  4.56717112E-02  7.79726507E+00
  26   26   14     F    9   --   9.54235307E+01  9.77652460E+00  4.56717112E-02  7.79726507E+00
  27   27   15     F    9   --   9.13458761E+01  9.74414480E+00  3.80135077E-01  7.74218925E+00
  28   28   10     F    9   --   9.13937912E+01  9.71683494E+00 -4.90680189E-02  7.74529435E+00
  29   29   15     F    9   --   9.13458761E+01  9.74414480E+00  3.80135077E-01  7.74218925E+00
  30   30   16     F    9   --   9.39968017E+01  9.78903595E+00 -1.87739507E-01  7.79273068E+00
  31   31   16     F    9   --   9.39968017E+01  9.78903595E+00 -1.87739507E-01  7.79273068E+00
  32   32   9      F    9   --   8.98289515E+01  9.76611068E+00  1.63108167E-01  7.75867537E+00
  33   33   17     Cu   29  --   1.13636889E+02  2.75166263E+01 -6.04295601E-02  1.03396818E+01
  34   34   17     Cu   29  --   1.13636889E+02  2.75166263E+01 -6.04295601E-02  1.03396818E+01
  35   35   18     Cu   29  --   1.12210697E+02  2.74766793E+01 -8.85745717E-02  1.02798879E+01
  36   36   18     Cu   29  --   1.12210697E+02  2.74766793E+01 -8.85745717E-02  1.02798879E+01
  37   37   19     Cu   29  --   1.18504887E+02  5.33469199E+01  4.63955218E-01  1.03623959E+01
  38   38   20     Cu   29  --   1.20099840E+02  5.33559197E+01 -1.74643319E+00  1.03711847E+01
  39   39   21     Cu   29  --   1.12522164E+02  2.89496103E+01 -2.64575486E-01  1.02901781E+01
  40   40   21     Cu   29  --   1.12522164E+02  2.89496103E+01 -2.64575486E-01  1.02901781E+01
  41   41   22     Zn   30  --   5.86627764E+01  2.94644461E+01 -1.26601718E-02  1.05074785E+01
  42   42   23     Zn   30  --   5.86877053E+01  2.75618299E+01  2.89225866E-02  1.05054859E+01
  43   43   24     Zn   30  --   5.83497468E+01  2.74567378E+01  5.04354161E-02  1.04989161E+01
  44   44   24     Zn   30  --   5.83497468E+01  2.74567378E+01  5.04354161E-02  1.04989161E+01
  45   45   22     Zn   30  --   5.86627764E+01  2.94644461E+01 -1.26601718E-02  1.05074785E+01
  46   46   23     Zn   30  --   5.86877053E+01  2.75618299E+01  2.89225866E-02  1.05054859E+01
  47   47   25     Zn   30  --   5.77124716E+01  2.82207486E+01 -1.56211239E-01  1.04955097E+01
  48   48   25     Zn   30  --   5.77124716E+01  2.82207486E+01 -1.56211239E-01  1.04955097E+01
  49   49   26     Cs   55  --   2.15712825E+02  5.26279555E+01 -4.64620615E-01  8.09963059E+00
  50   50   26     Cs   55  --   2.15712825E+02  5.26279555E+01 -4.64620615E-01  8.09963059E+00
  51   51   27     Cs   55  --   2.29892584E+02  5.24534562E+01 -8.58045971E-02  8.08839073E+00
  52   52   27     Cs   55  --   2.29892584E+02  5.24534562E+01 -8.58045961E-02  8.08839073E+00
  53   53   28     Cs   55  --   2.07134535E+02  5.21671857E+01  1.16615671E-01  8.09629844E+00
  54   54   28     Cs   55  --   2.07134535E+02  5.21671857E+01  1.16615672E-01  8.09629844E+00
  55   55   29     Cs   55  --   2.29006684E+02  5.23604763E+01  2.98028186E-01  8.08771325E+00
  56   56   29     Cs   55  --   2.29006684E+02  5.23604763E+01  2.98028187E-01  8.08771325E+00
------------------------------------------------------------------------------------------------
  Sum                            6.10127941E+03  1.23182189E+03  5.07938136E-12  4.79999999E+02
```

critic2 took 14.2 s, reading the grids included, with 16 threads (Intel(R) Xeon(R) Processor).

The basins hold 480.000 of the cell's 480 valence electrons, and fill 904.12 of its 904.12 Å³. An atom's charge is the valence count that the calculation gives it, less the electrons N in its basin. Its radius is that of a sphere of the basin's volume.

| Site | Atoms | Fractional position | Valence | N | Charge (e) | Volume (Å³) | Radius (Å) |
| --- | --- | --- | --- | --- | --- | --- | --- |
| Cs1 | 2 | 0.287 0.042 0.069 | 9 | 8.100 | +0.900 | 31.97 | 1.97 |
| Cs2 | 2 | 0.692 0.486 0.813 | 9 | 8.088 | +0.912 | 34.07 | 2.01 |
| Cs3 | 2 | 0.238 0.050 0.568 | 9 | 8.096 | +0.904 | 30.69 | 1.94 |
| Cs4 | 2 | 0.756 0.464 0.314 | 9 | 8.088 | +0.912 | 33.94 | 2.01 |
| Zn1 | 2 | 0.472 0.013 0.750 | 12 | 10.508 | +1.492 | 8.69 | 1.28 |
| Zn2 | 2 | 0.970 0.013 0.748 | 12 | 10.505 | +1.495 | 8.70 | 1.28 |
| Zn3 | 2 | 0.810 0.766 0.113 | 12 | 10.499 | +1.501 | 8.65 | 1.27 |
| Zn4 | 2 | 0.744 0.790 0.611 | 12 | 10.495 | +1.505 | 8.55 | 1.27 |
| Cu1 | 2 | 0.211 0.535 0.995 | 11 | 10.340 | +0.660 | 16.84 | 1.59 |
| Cu2 | 2 | 0.198 0.732 0.887 | 11 | 10.280 | +0.720 | 16.63 | 1.58 |
| Cu3 | 1 | 0.000 0.500 0.500 | 11 | 10.362 | +0.638 | 17.56 | 1.61 |
| Cu4 | 1 | 0.500 0.500 0.500 | 11 | 10.371 | +0.629 | 17.80 | 1.62 |
| Cu5 | 2 | 0.261 0.702 0.395 | 11 | 10.290 | +0.710 | 16.67 | 1.58 |
| F1 | 2 | 0.217 0.957 0.927 | 7 | 7.763 | -0.763 | 13.63 | 1.48 |
| F2 | 2 | 0.372 0.335 0.959 | 7 | 7.758 | -0.758 | 14.62 | 1.52 |
| F3 | 2 | 0.170 0.506 0.849 | 7 | 7.756 | -0.756 | 14.13 | 1.50 |
| F4 | 2 | 0.970 0.161 0.828 | 7 | 7.782 | -0.782 | 13.02 | 1.46 |
| F5 | 2 | 0.560 0.831 0.170 | 7 | 7.785 | -0.785 | 13.46 | 1.48 |
| F6 | 2 | 0.269 0.130 0.209 | 7 | 7.798 | -0.798 | 14.10 | 1.50 |
| F7 | 2 | 0.928 0.294 0.951 | 7 | 7.755 | -0.755 | 13.62 | 1.48 |
| F8 | 2 | 0.765 0.153 0.215 | 7 | 7.792 | -0.792 | 13.53 | 1.48 |
| F9 | 2 | 0.269 0.934 0.430 | 7 | 7.759 | -0.759 | 13.31 | 1.47 |
| F10 | 2 | 0.469 0.286 0.458 | 7 | 7.745 | -0.745 | 13.54 | 1.48 |
| F11 | 2 | 0.241 0.482 0.354 | 7 | 7.752 | -0.752 | 14.11 | 1.50 |
| F12 | 2 | 0.029 0.141 0.331 | 7 | 7.783 | -0.783 | 13.07 | 1.46 |
| F13 | 2 | 0.502 0.852 0.671 | 7 | 7.783 | -0.783 | 13.24 | 1.47 |
| F14 | 2 | 0.212 0.153 0.707 | 7 | 7.797 | -0.797 | 14.14 | 1.50 |
| F15 | 2 | 0.012 0.288 0.455 | 7 | 7.742 | -0.742 | 13.54 | 1.48 |
| F16 | 2 | 0.705 0.178 0.712 | 7 | 7.793 | -0.793 | 13.93 | 1.49 |

For an error bar the charges were found again in r²SCAN with lighter settings: 500 eV, a 2×2×1 mesh, a grid of 90×100×288 points and no rVV10.

```
* Integrated atomic properties
# Integrable properties 1 to 4
# Id   cp   ncp   Name  Z   mult     Volume            Pop             Lap          electrons
  1    1    1      F    9   --   9.18404215E+01  9.71640881E+00 -1.00217165E+00  7.76096689E+00
  2    2    2      F    9   --   9.88198381E+01  9.69405111E+00 -9.82392589E-02  7.75884802E+00
  3    3    3      F    9   --   9.54543372E+01  9.66908425E+00  3.63285625E-02  7.75685429E+00
  4    4    3      F    9   --   9.54543372E+01  9.66908425E+00  3.63285619E-02  7.75685429E+00
  5    5    4      F    9   --   8.77982945E+01  9.74213612E+00  5.33069970E-02  7.78251334E+00
  6    6    5      F    9   --   9.07572713E+01  9.81821579E+00 -1.40120405E-02  7.78517103E+00
  7    7    4      F    9   --   8.77982945E+01  9.74213612E+00  5.33069970E-02  7.78251334E+00
  8    8    5      F    9   --   9.07572713E+01  9.81821579E+00 -1.40120405E-02  7.78517103E+00
  9    9    6      F    9   --   9.49504295E+01  1.00300936E+01 -1.00748105E+00  7.79747604E+00
  10   10   6      F    9   --   9.49504295E+01  1.00300936E+01 -1.00748105E+00  7.79747604E+00
  11   11   7      F    9   --   9.19036368E+01  9.67929485E+00  6.05200563E-02  7.75397732E+00
  12   12   2      F    9   --   9.88198381E+01  9.69405111E+00 -9.82392588E-02  7.75884802E+00
  13   13   7      F    9   --   9.19036368E+01  9.67929485E+00  6.05200566E-02  7.75397732E+00
  14   14   8      F    9   --   9.13646999E+01  9.82050050E+00  2.11585312E-01  7.79308139E+00
  15   15   8      F    9   --   9.13646999E+01  9.82050050E+00  2.11585312E-01  7.79308139E+00
  16   16   1      F    9   --   9.18404215E+01  9.71640881E+00 -1.00217165E+00  7.76096689E+00
  17   17   9      F    9   --   8.96557054E+01  9.73936923E+00 -2.46596462E+00  7.75669402E+00
  18   18   10     F    9   --   9.14543923E+01  9.72896046E+00 -5.57739869E-02  7.74507034E+00
  19   19   11     F    9   --   9.52058302E+01  9.81939620E+00  2.45614712E+00  7.75110159E+00
  20   20   11     F    9   --   9.52058302E+01  9.81939620E+00  2.45614712E+00  7.75110159E+00
  21   21   12     F    9   --   8.80618325E+01  9.75064313E+00 -1.47615216E-03  7.78328006E+00
  22   22   13     F    9   --   8.92165662E+01  9.84750983E+00  5.37508720E-01  7.78335089E+00
  23   23   12     F    9   --   8.80618325E+01  9.75064313E+00 -1.47615385E-03  7.78328006E+00
  24   24   13     F    9   --   8.92165662E+01  9.84750983E+00  5.37508722E-01  7.78335089E+00
  25   25   14     F    9   --   9.51690307E+01  9.74742784E+00 -9.11453809E-02  7.79644843E+00
  26   26   14     F    9   --   9.51690307E+01  9.74742784E+00 -9.11453809E-02  7.79644843E+00
  27   27   15     F    9   --   9.12373447E+01  9.90183123E+00  4.18031824E-01  7.74124096E+00
  28   28   10     F    9   --   9.14543923E+01  9.72896046E+00 -5.57739871E-02  7.74507034E+00
  29   29   15     F    9   --   9.12373447E+01  9.90183123E+00  4.18031824E-01  7.74124096E+00
  30   30   16     F    9   --   9.39298667E+01  9.77698033E+00 -3.13724648E-02  7.79351624E+00
  31   31   16     F    9   --   9.39298667E+01  9.77698033E+00 -3.13724649E-02  7.79351624E+00
  32   32   9      F    9   --   8.96557054E+01  9.73936923E+00 -2.46596462E+00  7.75669402E+00
  33   33   17     Cu   29  --   1.13588938E+02  2.69710915E+01  1.37408614E-01  1.03407153E+01
  34   34   17     Cu   29  --   1.13588938E+02  2.69710915E+01  1.37408614E-01  1.03407153E+01
  35   35   18     Cu   29  --   1.12078208E+02  2.78152965E+01 -2.24874636E-01  1.02808071E+01
  36   36   18     Cu   29  --   1.12078208E+02  2.78152965E+01 -2.24874636E-01  1.02808071E+01
  37   37   19     Cu   29  --   1.18626138E+02  7.77395556E+01  6.23285343E-01  1.03651464E+01
  38   38   20     Cu   29  --   1.20302128E+02  7.77477435E+01 -3.54413446E+00  1.03737367E+01
  39   39   21     Cu   29  --   1.12494639E+02  2.72687802E+01  4.04171032E-01  1.02914029E+01
  40   40   21     Cu   29  --   1.12494639E+02  2.72687802E+01  4.04171032E-01  1.02914029E+01
  41   41   22     Zn   30  --   5.88911903E+01  2.72952869E+01  6.82540851E-02  1.05059948E+01
  42   42   23     Zn   30  --   5.89846378E+01  2.71350511E+01  3.29932055E-02  1.05042424E+01
  43   43   24     Zn   30  --   5.84656283E+01  2.71184737E+01  4.84044136E-02  1.04972815E+01
  44   44   24     Zn   30  --   5.84656283E+01  2.71184737E+01  4.84044136E-02  1.04972815E+01
  45   45   22     Zn   30  --   5.88911903E+01  2.72952869E+01  6.82540851E-02  1.05059948E+01
  46   46   23     Zn   30  --   5.89846378E+01  2.71350511E+01  3.29932055E-02  1.05042424E+01
  47   47   25     Zn   30  --   5.78058295E+01  5.06476791E+01 -3.95736866E-01  1.04938337E+01
  48   48   25     Zn   30  --   5.78058295E+01  5.06476791E+01 -3.95736865E-01  1.04938337E+01
  49   49   26     Cs   55  --   2.15963890E+02  5.34612544E+01  1.02455504E+00  8.10189720E+00
  50   50   26     Cs   55  --   2.15963890E+02  5.34612544E+01  1.02455504E+00  8.10189720E+00
  51   51   27     Cs   55  --   2.29864853E+02  5.22979690E+01 -1.03088464E+00  8.08842638E+00
  52   52   27     Cs   55  --   2.29864853E+02  5.22979690E+01 -1.03088464E+00  8.08842638E+00
  53   53   28     Cs   55  --   2.07465357E+02  5.20589363E+01  1.49260389E+00  8.09967574E+00
  54   54   28     Cs   55  --   2.07465357E+02  5.20589363E+01  1.49260389E+00  8.09967574E+00
  55   55   29     Cs   55  --   2.28752904E+02  5.19299605E+01  8.97738434E-01  8.08668906E+00
  56   56   29     Cs   55  --   2.28752904E+02  5.19299605E+01  8.97738435E-01  8.08668906E+00
------------------------------------------------------------------------------------------------
  Sum                            6.10127941E+03  1.31645066E+03 -3.86612964E-11  4.79999997E+02
```

critic2 took 8.8 s, reading the grids included, with 16 threads (Intel(R) Xeon(R) Processor).

Then they were found with those settings in the hybrid HSE06.

```
       N       E                     dE             d eps       ncg     rms          rms(c)
DAV:   1    -0.290125806180E+03   -0.29013E+03   -0.62403E+00  3705   0.567E+01    0.289E+01
DAV:   2    -0.290216807660E+03   -0.91001E-01   -0.22613E+00  3105   0.927E+00    0.292E+01
DAV:   3    -0.290206496078E+03    0.10312E-01   -0.31894E-01  3675   0.348E+00    0.239E+01
DAV:   4    -0.290207981088E+03   -0.14850E-02   -0.49001E-02  3165   0.188E+00    0.184E+01
DAV:   5    -0.290202882958E+03    0.50981E-02   -0.89908E-03  1590   0.887E-01    0.140E+01
DAV:   6    -0.290200705856E+03    0.21771E-02   -0.46895E-03  1605   0.427E-01    0.106E+01
DAV:   7    -0.290199679727E+03    0.10261E-02   -0.16808E-03  1230   0.240E-01    0.800E+00
DAV:   8    -0.290199116161E+03    0.56357E-03   -0.10850E-03  1200   0.261E-01    0.609E+00
DAV:   9    -0.290198881694E+03    0.23447E-03   -0.11313E-03  1200   0.197E-01    0.465E+00
DAV:  10    -0.290198785164E+03    0.96530E-04   -0.77313E-04  1200   0.275E-01    0.356E+00
DAV:  11    -0.290198770660E+03    0.14504E-04   -0.72421E-04  1200   0.169E-01    0.274E+00
DAV:  12    -0.290198780994E+03   -0.10334E-04   -0.49547E-04  1200   0.236E-01    0.211E+00
DAV:  13    -0.290198805838E+03   -0.24844E-04   -0.43637E-04  1200   0.139E-01    0.163E+00
DAV:  14    -0.290198831829E+03   -0.25991E-04   -0.31470E-04  1200   0.183E-01
   1 F= -.29019883E+03 E0= -.29019883E+03  d E =-.354336E-24
```

```
* Integrated atomic properties
# Integrable properties 1 to 4
# Id   cp   ncp   Name  Z   mult     Volume            Pop             Lap          electrons
  1    1    1      F    9   --   9.25922676E+01  9.72862507E+00 -8.94687693E-01  7.77300001E+00
  2    2    2      F    9   --   9.99199749E+01  9.70577582E+00 -4.60662515E-02  7.77058854E+00
  3    3    3      F    9   --   9.61578913E+01  9.68092517E+00  1.30723562E-01  7.76849491E+00
  4    4    3      F    9   --   9.61578912E+01  9.68092512E+00  1.30722837E-01  7.76849491E+00
  5    5    4      F    9   --   8.81450971E+01  9.75128674E+00  4.36207387E-02  7.79127020E+00
  6    6    5      F    9   --   9.11174182E+01  9.82739513E+00 -1.73105626E-02  7.79400428E+00
  7    7    4      F    9   --   8.81450850E+01  9.75128673E+00  4.36215857E-02  7.79127008E+00
  8    8    5      F    9   --   9.11174156E+01  9.82739510E+00 -1.73108234E-02  7.79400414E+00
  9    9    6      F    9   --   9.54696720E+01  1.00395568E+01 -1.25547317E+00  7.80671802E+00
  10   10   6      F    9   --   9.54696858E+01  1.00395570E+01 -1.25547692E+00  7.80671828E+00
  11   11   7      F    9   --   9.26881065E+01  9.69062680E+00 -7.24412394E-03  7.76520086E+00
  12   12   2      F    9   --   9.99199704E+01  9.70577580E+00 -4.60664478E-02  7.77058853E+00
  13   13   7      F    9   --   9.26881082E+01  9.69062680E+00 -7.24403384E-03  7.76520086E+00
  14   14   8      F    9   --   9.18767228E+01  9.83045803E+00  2.13517000E-01  7.80267832E+00
  15   15   8      F    9   --   9.18767332E+01  9.83045819E+00  2.13516930E-01  7.80267849E+00
  16   16   1      F    9   --   9.25922673E+01  9.72862501E+00 -8.94687185E-01  7.77300003E+00
  17   17   9      F    9   --   9.02952938E+01  9.75155464E+00 -2.46378158E+00  7.76853046E+00
  18   18   10     F    9   --   9.22260101E+01  9.74037382E+00 -7.74739539E-02  7.75625708E+00
  19   19   11     F    9   --   9.58816908E+01  9.83107541E+00  2.93727938E+00  7.76254866E+00
  20   20   11     F    9   --   9.58816906E+01  9.83107549E+00  2.93728674E+00  7.76254872E+00
  21   21   12     F    9   --   8.83989719E+01  9.75973499E+00  8.20260241E-02  7.79190210E+00
  22   22   13     F    9   --   8.95502630E+01  9.85682544E+00  6.61682919E-01  7.79220936E+00
  23   23   12     F    9   --   8.83989902E+01  9.75973494E+00  8.20291034E-02  7.79190212E+00
  24   24   13     F    9   --   8.95502600E+01  9.85682552E+00  6.61680759E-01  7.79220954E+00
  25   25   14     F    9   --   9.56736899E+01  9.75701137E+00 -1.37457829E-01  7.80570627E+00
  26   26   14     F    9   --   9.56736769E+01  9.75701118E+00 -1.37457744E-01  7.80570611E+00
  27   27   15     F    9   --   9.20291508E+01  9.91327318E+00  4.76818419E-01  7.75245372E+00
  28   28   10     F    9   --   9.22260097E+01  9.74037388E+00 -7.74681581E-02  7.75625712E+00
  29   29   15     F    9   --   9.20291521E+01  9.91327322E+00  4.76818406E-01  7.75245377E+00
  30   30   16     F    9   --   9.44576597E+01  9.78720893E+00  5.23223039E-03  7.80349617E+00
  31   31   16     F    9   --   9.44576482E+01  9.78720883E+00  5.23152371E-03  7.80349610E+00
  32   32   9      F    9   --   9.02952971E+01  9.75155468E+00 -2.46378270E+00  7.76853050E+00
  33   33   17     Cu   29  --   1.11455192E+02  2.69523983E+01  2.12791706E-01  1.03223977E+01
  34   34   17     Cu   29  --   1.11455184E+02  2.69523982E+01  2.12791931E-01  1.03223976E+01
  35   35   18     Cu   29  --   1.10166570E+02  2.78067682E+01 -2.36747676E-01  1.02731885E+01
  36   36   18     Cu   29  --   1.10166580E+02  2.78067684E+01 -2.36747608E-01  1.02731886E+01
  37   37   19     Cu   29  --   1.16886438E+02  7.77179124E+01  6.88517750E-01  1.03460007E+01
  38   38   20     Cu   29  --   1.18509611E+02  7.77243888E+01 -3.35529052E+00  1.03525836E+01
  39   39   21     Cu   29  --   1.10734976E+02  2.72609563E+01  1.84189290E-01  1.02837139E+01
  40   40   21     Cu   29  --   1.10734971E+02  2.72609565E+01  1.84190427E-01  1.02837139E+01
  41   41   22     Zn   30  --   5.80658103E+01  2.72764941E+01  6.31679207E-02  1.04872049E+01
  42   42   23     Zn   30  --   5.81438967E+01  2.71163422E+01  3.43669054E-02  1.04855429E+01
  43   43   24     Zn   30  --   5.76583472E+01  2.71001760E+01  4.95707124E-02  1.04791610E+01
  44   44   24     Zn   30  --   5.76583505E+01  2.71001765E+01  4.95705726E-02  1.04791611E+01
  45   45   22     Zn   30  --   5.80658022E+01  2.72764931E+01  6.31678132E-02  1.04872047E+01
  46   46   23     Zn   30  --   5.81439515E+01  2.71163472E+01  3.43664934E-02  1.04855439E+01
  47   47   25     Zn   30  --   5.70374768E+01  5.06299123E+01 -5.56848108E-01  1.04766983E+01
  48   48   25     Zn   30  --   5.70374863E+01  5.06299130E+01 -5.56841207E-01  1.04766985E+01
  49   49   26     Cs   55  --   2.16271416E+02  5.34500381E+01  9.63684213E-01  8.09126291E+00
  50   50   26     Cs   55  --   2.16271417E+02  5.34500383E+01  9.63683924E-01  8.09126290E+00
  51   51   27     Cs   55  --   2.30177828E+02  5.22884050E+01 -1.25963648E+00  8.07935128E+00
  52   52   27     Cs   55  --   2.30177836E+02  5.22884051E+01 -1.25963784E+00  8.07935148E+00
  53   53   28     Cs   55  --   2.07663860E+02  5.20483325E+01  1.42033329E+00  8.08926460E+00
  54   54   28     Cs   55  --   2.07663861E+02  5.20483326E+01  1.42033561E+00  8.08926453E+00
  55   55   29     Cs   55  --   2.29086398E+02  5.19206977E+01  8.07102675E-01  8.07786065E+00
  56   56   29     Cs   55  --   2.29086390E+02  5.19206977E+01  8.07099215E-01  8.07786049E+00
------------------------------------------------------------------------------------------------
  Sum                            6.10127941E+03  1.31644676E+03 -2.20312657E-12  4.79999997E+02
```

The error bar is the root of the sum of the squares of the two changes in each element's mean. It covers the settings and the choice between these two functionals, and not the choice of how to divide space.

| Element | First run (e) | Lighter settings (e) | HSE06 (e) | ± |
| --- | --- | --- | --- | --- |
| Cs | +0.907 | +0.906 | +0.916 | 0.010 |
| Zn | +1.498 | +1.500 | +1.518 | 0.018 |
| Cu | +0.681 | +0.679 | +0.693 | 0.014 |
| F | -0.772 | -0.771 | -0.782 | 0.010 |

Hirshfeld's rule divides space otherwise. It shares the density at each point among the atoms in proportion to their free, neutral densities, and usually gives smaller charges. Here it was applied to the smooth valence density of the first run.

```
* Integrated atomic properties
# Integrable properties 1 to 4
# Id   cp   ncp   Name  Z   mult     Volume            Pop             Lap          electrons
  1    1    1      F    9   --   6.27428509E+01  9.22646862E+00 -1.98035961E+00  7.25227679E+00
  2    2    2      F    9   --   6.51167496E+01  9.30653514E+00 -1.97923727E+00  7.23476355E+00
  3    3    3      F    9   --   6.39753379E+01  9.20851703E+00 -1.97206905E+00  7.24197752E+00
  4    4    3      F    9   --   6.39753379E+01  9.20851703E+00 -1.97206905E+00  7.24197752E+00
  5    5    4      F    9   --   5.95987304E+01  9.24531267E+00 -2.10846439E+00  7.24925469E+00
  6    6    5      F    9   --   6.10375997E+01  9.22542887E+00 -2.10342325E+00  7.25268180E+00
  7    7    4      F    9   --   5.95987304E+01  9.24531267E+00 -2.10846439E+00  7.24925469E+00
  8    8    5      F    9   --   6.10375997E+01  9.22542887E+00 -2.10342325E+00  7.25268180E+00
  9    9    6      F    9   --   6.30572258E+01  9.31414676E+00 -2.07871319E+00  7.27294695E+00
  10   10   6      F    9   --   6.30572258E+01  9.31414676E+00 -2.07871319E+00  7.27294695E+00
  11   11   7      F    9   --   6.19109602E+01  9.23240517E+00 -1.99658414E+00  7.23539758E+00
  12   12   2      F    9   --   6.51167496E+01  9.30653514E+00 -1.97923727E+00  7.23476355E+00
  13   13   7      F    9   --   6.19109602E+01  9.23240517E+00 -1.99658414E+00  7.23539758E+00
  14   14   8      F    9   --   6.01664911E+01  9.20061726E+00 -2.14223921E+00  7.24182044E+00
  15   15   8      F    9   --   6.01664911E+01  9.20061726E+00 -2.14223921E+00  7.24182044E+00
  16   16   1      F    9   --   6.27428509E+01  9.22646862E+00 -1.98035961E+00  7.25227679E+00
  17   17   9      F    9   --   6.19488023E+01  9.25902133E+00 -1.98153514E+00  7.24884783E+00
  18   18   10     F    9   --   6.23061951E+01  9.20474496E+00 -1.93323093E+00  7.23032469E+00
  19   19   11     F    9   --   6.39681028E+01  9.22257605E+00 -1.96261627E+00  7.23614085E+00
  20   20   11     F    9   --   6.39681028E+01  9.22257605E+00 -1.96261627E+00  7.23614085E+00
  21   21   12     F    9   --   5.96341890E+01  9.31283647E+00 -2.12076007E+00  7.24907882E+00
  22   22   13     F    9   --   6.04158194E+01  9.25087752E+00 -2.10536462E+00  7.25107381E+00
  23   23   12     F    9   --   5.96341890E+01  9.31283647E+00 -2.12076007E+00  7.24907882E+00
  24   24   13     F    9   --   6.04158194E+01  9.25087752E+00 -2.10536462E+00  7.25107381E+00
  25   25   14     F    9   --   6.30761782E+01  9.25308048E+00 -2.07819512E+00  7.27206672E+00
  26   26   14     F    9   --   6.30761782E+01  9.25308048E+00 -2.07819512E+00  7.27206672E+00
  27   27   15     F    9   --   6.24858580E+01  9.23216948E+00 -1.92743712E+00  7.22734135E+00
  28   28   10     F    9   --   6.23061951E+01  9.20474496E+00 -1.93323093E+00  7.23032469E+00
  29   29   15     F    9   --   6.24858580E+01  9.23216948E+00 -1.92743712E+00  7.22734135E+00
  30   30   16     F    9   --   6.15652734E+01  9.24619043E+00 -2.12044849E+00  7.24799783E+00
  31   31   16     F    9   --   6.15652734E+01  9.24619043E+00 -2.12044849E+00  7.24799783E+00
  32   32   9      F    9   --   6.19488023E+01  9.25902133E+00 -1.98153514E+00  7.24884783E+00
  33   33   17     Cu   29  --   1.33051656E+02  2.79201595E+01  1.34247135E+00  1.07502698E+01
  34   34   17     Cu   29  --   1.33051656E+02  2.79201595E+01  1.34247135E+00  1.07502698E+01
  35   35   18     Cu   29  --   1.32527450E+02  2.79225208E+01  1.53267154E+00  1.07339046E+01
  36   36   18     Cu   29  --   1.32527450E+02  2.79225208E+01  1.53267154E+00  1.07339046E+01
  37   37   19     Cu   29  --   1.34293455E+02  5.37240268E+01  1.02152455E+00  1.07468093E+01
  38   38   20     Cu   29  --   1.35580288E+02  5.37233698E+01  1.00756476E+00  1.07458274E+01
  39   39   21     Cu   29  --   1.33292530E+02  2.93825263E+01  1.50795488E+00  1.07311177E+01
  40   40   21     Cu   29  --   1.33292530E+02  2.93825263E+01  1.50795488E+00  1.07311177E+01
  41   41   22     Zn   30  --   1.10595038E+02  3.05007750E+01  3.71446335E+00  1.15502041E+01
  42   42   23     Zn   30  --   1.10883013E+02  2.85980289E+01  3.73555045E+00  1.15479812E+01
  43   43   24     Zn   30  --   1.10481909E+02  2.84941809E+01  3.71075766E+00  1.15425893E+01
  44   44   24     Zn   30  --   1.10481909E+02  2.84941809E+01  3.71075766E+00  1.15425893E+01
  45   45   22     Zn   30  --   1.10595038E+02  3.05007750E+01  3.71446335E+00  1.15502041E+01
  46   46   23     Zn   30  --   1.10883013E+02  2.85980289E+01  3.73555045E+00  1.15479812E+01
  47   47   25     Zn   30  --   1.09181636E+02  2.92630321E+01  3.72689435E+00  1.15441996E+01
  48   48   25     Zn   30  --   1.09181636E+02  2.92630321E+01  3.72689435E+00  1.15441996E+01
  49   49   26     Cs   55  --   2.66508636E+02  5.32699872E+01  3.06643633E+00  8.73661595E+00
  50   50   26     Cs   55  --   2.66508636E+02  5.32699872E+01  3.06643633E+00  8.73661595E+00
  51   51   27     Cs   55  --   2.80871787E+02  5.30770332E+01  2.97006140E+00  8.70776885E+00
  52   52   27     Cs   55  --   2.80871787E+02  5.30770332E+01  2.97006140E+00  8.70776885E+00
  53   53   28     Cs   55  --   2.56089029E+02  5.28303308E+01  3.26184603E+00  8.75434557E+00
  54   54   28     Cs   55  --   2.56089029E+02  5.28303308E+01  3.26184603E+00  8.75434557E+00
  55   55   29     Cs   55  --   2.79213785E+02  5.29877443E+01  3.00702587E+00  8.71069344E+00
  56   56   29     Cs   55  --   2.79213785E+02  5.29877443E+01  3.00702587E+00  8.71069344E+00
------------------------------------------------------------------------------------------------
  Sum                            6.10127941E+03  1.23182189E+03 -1.34768197E-10  4.79999999E+02
```

critic2 took 39.1 s, reading the grids included, with 16 threads (Intel(R) Xeon(R) Processor).

| Element | Valence | Mean N | Hirshfeld charge (e) | Bader charge (e) |
| --- | --- | --- | --- | --- |
| Cs | 9 | 8.727 | +0.273 | +0.907 |
| Zn | 12 | 11.546 | +0.454 | +1.498 |
| Cu | 11 | 10.740 | +0.260 | +0.681 |
| F | 7 | 7.247 | -0.246 | -0.772 |

The nominal charges are oxidation states that were assumed with the composition, and not calculated, so they need not be this structure's. Against them the mean Bader charges are Cs +0.91 for +1 (91%), Zn +1.50 for +2 (75%), Cu +0.68 for +1 (68%) and F -0.77 for -1 (77%).

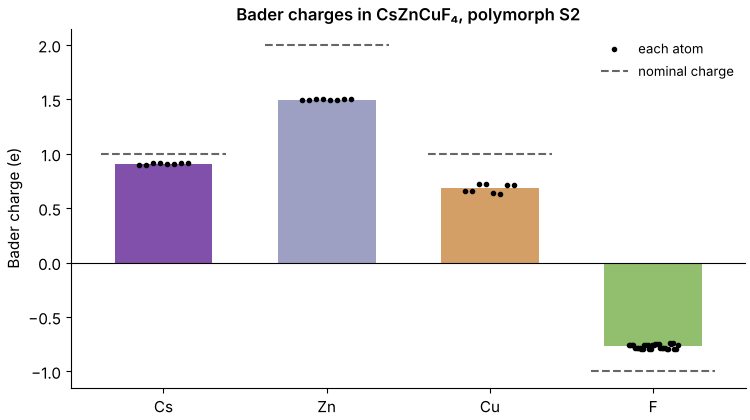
The Bader charge of each atom (dots) and each element's mean (bars), with the assumed nominal charges (dashed).

Neighbours are pairs with no third atom in the sphere that they span, and within 1.2 times either atom's nearest distance, with each distance scaled by the two covalent radii. A contact with under a fifth of the density of the densest one between the same elements is left out, as is one whose line dips twice. Along each pair's straight line the density of all electrons was interpolated, and its least value found. That lies close to the bond critical point of an unbent bond. It is low where closed shells touch, and higher where electrons are shared. Its place divides the distance into two radii.

| Pair | Distance (Å) | In the cell | Least density (e/Å³) | First radius (Å) | Second radius (Å) |
| --- | --- | --- | --- | --- | --- |
| Cu3–F15 | 1.819 | 2 | 0.744 | 0.89 | 0.93 |
| Cu4–F10 | 1.826 | 2 | 0.727 | 0.89 | 0.93 |
| Cu5–F11 | 1.843 | 2 | 0.697 | 0.90 | 0.94 |
| Cu1–F7 | 1.845 | 2 | 0.691 | 0.90 | 0.94 |
| Cu5–F9 | 1.850 | 2 | 0.682 | 0.91 | 0.94 |
| Cu2–F3 | 1.860 | 2 | 0.668 | 0.91 | 0.95 |
| Cu2–F1 | 1.864 | 2 | 0.659 | 0.91 | 0.95 |
| Cu1–F2 | 1.869 | 2 | 0.654 | 0.92 | 0.95 |
| Cu2–F8 | 2.198 | 2 | 0.301 | 1.10 | 1.10 |
| Cu5–F16 | 2.315 | 2 | 0.233 | 1.16 | 1.16 |
| Zn4–F13 | 1.944 | 2 | 0.562 | 0.95 | 0.99 |
| Zn3–F4 | 1.952 | 2 | 0.548 | 0.96 | 1.00 |
| Zn4–F12 | 1.953 | 2 | 0.547 | 0.96 | 1.00 |
| Zn3–F5 | 1.956 | 2 | 0.544 | 0.96 | 1.00 |
| Zn2–F4 | 1.988 | 2 | 0.496 | 0.97 | 1.01 |
| Zn2–F12 | 1.992 | 2 | 0.493 | 0.98 | 1.02 |
| Zn2–F14 | 2.014 | 2 | 0.474 | 0.99 | 1.03 |
| Zn1–F13 | 2.019 | 2 | 0.460 | 0.99 | 1.03 |
| Zn1–F5 | 2.020 | 2 | 0.460 | 0.99 | 1.03 |
| Zn2–F6 | 2.020 | 2 | 0.467 | 0.99 | 1.03 |
| Zn1–F14 | 2.035 | 2 | 0.451 | 1.00 | 1.04 |
| Zn1–F6 | 2.035 | 2 | 0.451 | 1.00 | 1.04 |
| Zn1–F16 | 2.046 | 2 | 0.440 | 1.00 | 1.04 |
| Zn4–F11 | 2.049 | 2 | 0.428 | 1.00 | 1.04 |
| Zn3–F2 | 2.050 | 2 | 0.433 | 1.00 | 1.05 |
| Zn1–F8 | 2.052 | 2 | 0.431 | 1.01 | 1.05 |
| Zn4–F15 | 2.061 | 2 | 0.417 | 1.01 | 1.05 |
| Zn4–F10 | 2.069 | 2 | 0.406 | 1.01 | 1.06 |
| Zn3–F3 | 2.075 | 2 | 0.402 | 1.02 | 1.06 |
| Zn3–F7 | 2.079 | 2 | 0.394 | 1.04 | 1.04 |
| Zn2–F16 | 2.087 | 2 | 0.398 | 1.02 | 1.06 |
| Zn2–F8 | 2.102 | 2 | 0.382 | 1.03 | 1.07 |
| Zn3–F1 | 2.123 | 2 | 0.358 | 1.04 | 1.08 |
| Zn4–F9 | 2.123 | 2 | 0.357 | 1.04 | 1.08 |
| Cu1–Cu2 | 2.565 | 2 | 0.258 | 1.26 | 1.31 |
| Cu1–Cu1 | 2.694 | 1 | 0.182 | 1.35 | 1.35 |
| Cu4–Cu5 | 2.904 | 2 | 0.138 | 1.45 | 1.45 |
| Cu3–Cu5 | 3.018 | 2 | 0.114 | 1.48 | 1.54 |
| Cs4–F14 | 2.793 | 2 | 0.155 | 1.56 | 1.23 |
| Cs4–F12 | 2.805 | 2 | 0.150 | 1.57 | 1.23 |
| Cs2–F6 | 2.812 | 2 | 0.148 | 1.57 | 1.24 |
| Cs2–F4 | 2.822 | 2 | 0.145 | 1.58 | 1.24 |
| Cs2–F5 | 2.857 | 2 | 0.135 | 1.60 | 1.26 |
| Cs4–F13 | 2.875 | 2 | 0.130 | 1.61 | 1.26 |
| Cs1–F7 | 2.895 | 2 | 0.121 | 1.62 | 1.27 |
| Cs1–F6 | 2.932 | 2 | 0.116 | 1.64 | 1.29 |
| Cs3–F14 | 2.942 | 2 | 0.114 | 1.65 | 1.29 |
| Cs3–F13 | 2.946 | 2 | 0.112 | 1.65 | 1.30 |
| Cs3–F9 | 2.950 | 2 | 0.110 | 1.65 | 1.30 |
| Cs3–F12 | 2.952 | 2 | 0.110 | 1.65 | 1.30 |
| Cs1–F5 | 2.987 | 2 | 0.102 | 1.67 | 1.31 |
| Cs1–F4 | 2.988 | 2 | 0.102 | 1.67 | 1.31 |
| Cs3–F10 | 2.988 | 2 | 0.098 | 1.67 | 1.31 |
| Cs1–F1 | 3.011 | 2 | 0.097 | 1.69 | 1.32 |
| Cs3–F15 | 3.033 | 2 | 0.088 | 1.70 | 1.33 |
| Cs1–F2 | 3.062 | 2 | 0.090 | 1.71 | 1.35 |
| Cs3–F9 | 3.068 | 2 | 0.088 | 1.72 | 1.35 |
| Cs4–F8 | 3.071 | 2 | 0.085 | 1.72 | 1.35 |
| Cs1–F1 | 3.081 | 2 | 0.086 | 1.73 | 1.36 |
| Cs2–F16 | 3.084 | 2 | 0.083 | 1.73 | 1.36 |
| Cs2–F3 | 3.087 | 2 | 0.083 | 1.73 | 1.36 |
| Cs3–F15 | 3.106 | 2 | 0.082 | 1.74 | 1.37 |
| Cs1–F1 | 3.118 | 2 | 0.081 | 1.75 | 1.37 |
| Cs3–F10 | 3.118 | 2 | 0.079 | 1.75 | 1.37 |
| Cs3–F9 | 3.135 | 2 | 0.078 | 1.76 | 1.38 |
| Cs4–F11 | 3.152 | 2 | 0.072 | 1.77 | 1.39 |
| Cs4–F11 | 3.268 | 2 | 0.059 | 1.83 | 1.44 |
| Cs2–F3 | 3.288 | 2 | 0.057 | 1.84 | 1.45 |
| Cs4–F3 | 3.311 | 2 | 0.051 | 1.85 | 1.46 |
| Cs2–F7 | 3.385 | 2 | 0.046 | 1.86 | 1.52 |
| Cs1–F2 | 3.387 | 2 | 0.043 | 1.90 | 1.49 |
| Cs2–F11 | 3.404 | 2 | 0.042 | 1.91 | 1.50 |
| Cs4–F15 | 3.459 | 2 | 0.039 | 1.90 | 1.56 |
| Cs1–Cu2 | 3.440 | 2 | 0.066 | 1.86 | 1.58 |
| Cs3–Cu5 | 3.540 | 2 | 0.057 | 1.91 | 1.63 |
| Cs2–Cu2 | 3.743 | 2 | 0.039 | 1.98 | 1.76 |
| Cs2–Cs4 | 3.815 | 2 | 0.047 | 1.91 | 1.91 |
| Cs1–Cs1 | 3.831 | 1 | 0.046 | 1.92 | 1.92 |
| Cs3–Cs3 | 4.205 | 1 | 0.022 | 2.10 | 2.10 |
| Cs2–Cs4 | 4.250 | 2 | 0.018 | 2.12 | 2.12 |
| Cs3–Cs3 | 4.251 | 1 | 0.021 | 2.13 | 2.13 |

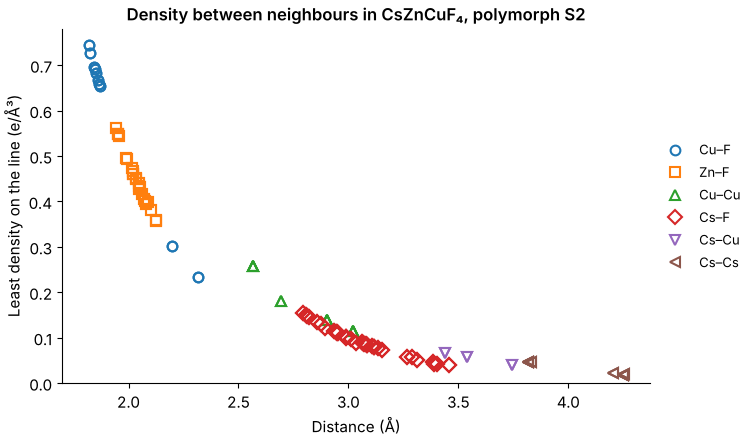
The least electron density on the straight line between each pair of neighbours, against their distance.

This is the density in e/Å³ along the densest contact of each pair of elements, against the share of the way from the first atom to the second.

| Share | Cu–F, 1.82 Å | Zn–F, 1.94 Å | Cu–Cu, 2.57 Å | Cs–F, 2.79 Å | Cs–Cu, 3.44 Å | Cs–Cs, 3.82 Å |
| --- | --- | --- | --- | --- | --- | --- |
| 0.15 | 42 | 44.2 | 20.4 | 23.1 | 9.48 | 5.75 |
| 0.20 | 23.5 | 21.2 | 7.16 | 6.45 | 2.59 | 1.84 |
| 0.25 | 11 | 8.96 | 2.6 | 2.44 | 1.29 | 0.964 |
| 0.30 | 4.92 | 3.82 | 1.11 | 1.38 | 0.732 | 0.498 |
| 0.35 | 2.29 | 1.76 | 0.572 | 0.866 | 0.393 | 0.242 |
| 0.40 | 1.22 | 0.936 | 0.356 | 0.528 | 0.206 | 0.117 |
| 0.45 | 0.823 | 0.629 | 0.275 | 0.317 | 0.113 | 0.0617 |
| 0.50 | 0.747 | 0.563 | 0.259 | 0.2 | 0.0739 | 0.0467 |
| 0.55 | 0.878 | 0.655 | 0.288 | 0.156 | 0.0669 | 0.0615 |
| 0.60 | 1.21 | 0.917 | 0.383 | 0.178 | 0.0868 | 0.116 |
| 0.65 | 1.82 | 1.43 | 0.611 | 0.287 | 0.141 | 0.242 |
| 0.70 | 2.82 | 2.31 | 1.16 | 0.552 | 0.271 | 0.497 |
| 0.75 | 4.45 | 3.81 | 2.66 | 1.17 | 0.636 | 0.964 |
| 0.80 | 6.91 | 6.23 | 7.22 | 2.56 | 1.87 | 1.84 |
| 0.85 | 10.2 | 9.62 | 20.4 | 5.5 | 7.14 | 5.75 |

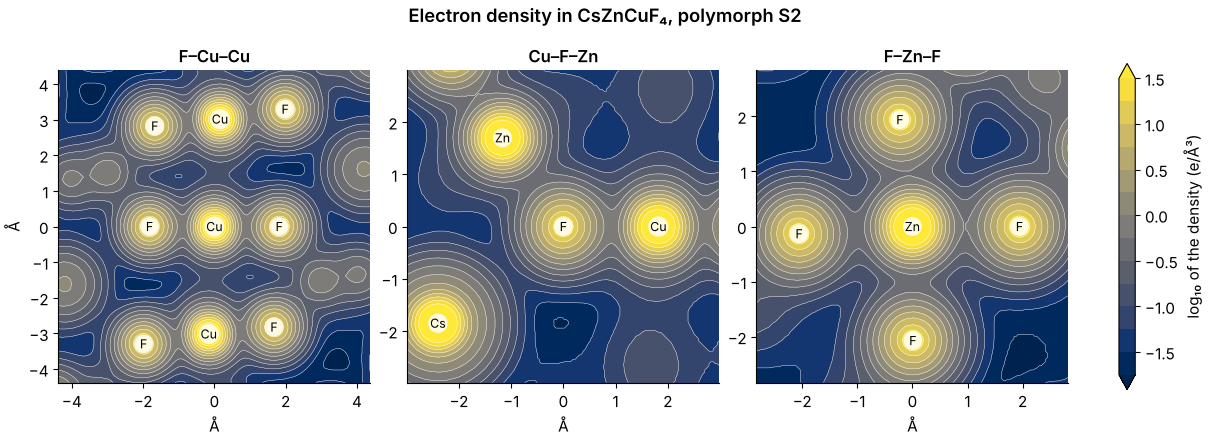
The density of all electrons in planes through F–Cu–Cu, Cu–F–Zn and F–Zn–F, with contours a quarter of a decade apart. Atoms within 0.35 Å of a plane are labelled.

The electron localisation function, ELF, is near 1 where electrons pair, 0.5 in a uniform gas, and near 0 between closed shells. It was found from the smooth valence orbitals on a grid of 40×48×126 points, so it is only qualitative near a nucleus, and means nothing inside the cores. These are its values along the same lines.

| Share | Cu–F | Zn–F | Cu–Cu | Cs–F | Cs–Cu | Cs–Cs |
| --- | --- | --- | --- | --- | --- | --- |
| 0.25 | 0.01 | 0.03 | 0.20 | 0.87 | 0.90 | 0.91 |
| 0.30 | 0.04 | 0.08 | 0.24 | 0.90 | 0.89 | 0.87 |
| 0.35 | 0.07 | 0.12 | 0.22 | 0.88 | 0.82 | 0.78 |
| 0.40 | 0.09 | 0.14 | 0.20 | 0.81 | 0.61 | 0.45 |
| 0.45 | 0.10 | 0.13 | 0.21 | 0.56 | 0.23 | 0.07 |
| 0.50 | 0.18 | 0.15 | 0.24 | 0.21 | 0.06 | 0.02 |
| 0.55 | 0.41 | 0.31 | 0.26 | 0.05 | 0.04 | 0.07 |
| 0.60 | 0.67 | 0.57 | 0.27 | 0.09 | 0.08 | 0.45 |
| 0.65 | 0.80 | 0.76 | 0.28 | 0.31 | 0.14 | 0.78 |
| 0.70 | 0.82 | 0.82 | 0.28 | 0.65 | 0.18 | 0.87 |
| 0.75 | 0.80 | 0.81 | 0.23 | 0.81 | 0.23 | 0.91 |

| Pair | Mean ELF where the density is least |
| --- | --- |
| Cu–F | 0.13 |
| Zn–F | 0.11 |
| Cu–Cu | 0.18 |
| Cs–F | 0.03 |
| Cs–Cu | 0.03 |
| Cs–Cs | 0.01 |

Its maxima above 0.6 that lie over 0.45 Å from every nucleus mark bonding pairs, lone pairs, or the closed outer shell of an anion or a cation. One this close to a heavy atom can lie inside its core. In a void with almost no density the function is unreliable. Those over 0.5 Å beyond the nearest atom's covalent radius aren't listed. This is the highest beside each site.

| Nearest site | ELF | Fractional position | Distance (Å) | Next nearest | Its distance (Å) |
| --- | --- | --- | --- | --- | --- |
| Cs4 | 0.92 | 0.250 0.646 0.667 | 0.88 | F13 | 2.23 |
| Cs2 | 0.92 | 0.700 0.375 0.833 | 0.88 | F4 | 2.20 |
| Cs1 | 0.91 | 0.300 0.938 0.095 | 0.91 | F5 | 2.31 |
| Cs3 | 0.91 | 0.750 0.062 0.413 | 0.89 | F13 | 2.37 |
| F15 | 0.86 | 0.975 0.229 0.468 | 0.55 | Cu3 | 2.10 |
| F10 | 0.86 | 0.475 0.771 0.532 | 0.56 | Cu4 | 2.08 |
| F1 | 0.86 | 0.175 0.958 0.952 | 0.56 | Cu2 | 2.15 |
| F2 | 0.85 | 0.450 0.354 0.944 | 0.58 | Cu1 | 2.18 |
| F11 | 0.85 | 0.300 0.479 0.333 | 0.55 | Cu5 | 2.08 |
| F9 | 0.85 | 0.675 0.062 0.548 | 0.58 | Cu5 | 2.16 |
| F3 | 0.85 | 0.125 0.521 0.825 | 0.56 | Cu2 | 2.09 |
| F7 | 0.85 | 0.900 0.229 0.960 | 0.54 | Cu1 | 2.03 |
| F16 | 0.85 | 0.700 0.250 0.722 | 0.57 | Zn1 | 2.33 |
| F13 | 0.85 | 0.425 0.854 0.659 | 0.54 | Zn4 | 2.21 |
| F12 | 0.85 | 0.950 0.167 0.341 | 0.55 | Zn4 | 2.19 |
| F8 | 0.85 | 0.775 0.208 0.230 | 0.52 | Zn2 | 2.21 |
| F4 | 0.85 | 0.100 0.792 0.167 | 0.54 | Zn3 | 2.15 |
| F14 | 0.85 | 0.200 0.229 0.714 | 0.58 | Zn2 | 2.26 |
| F5 | 0.85 | 0.475 0.833 0.159 | 0.57 | Zn1 | 2.25 |
| F6 | 0.85 | 0.275 0.104 0.183 | 0.57 | Zn1 | 2.21 |

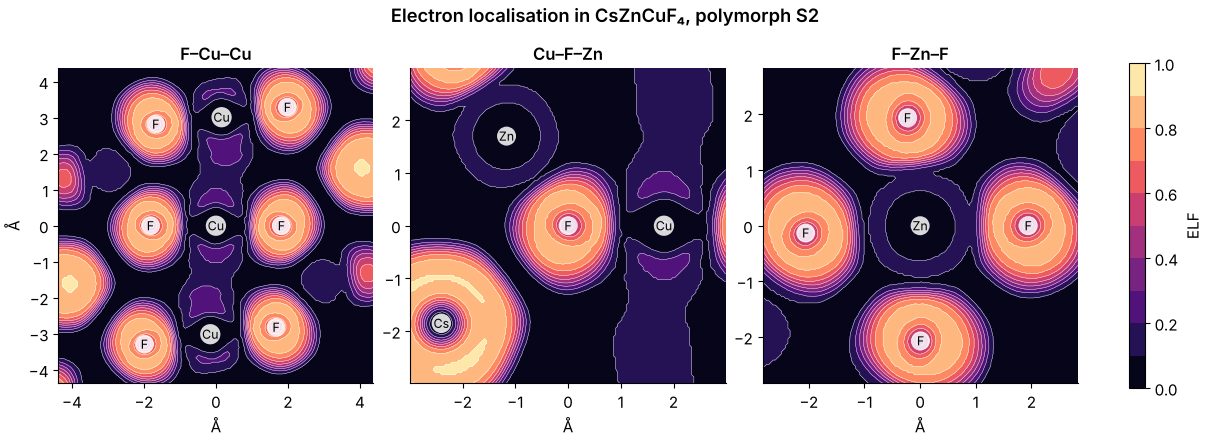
The electron localisation function of the valence electrons in planes through F–Cu–Cu, Cu–F–Zn and F–Zn–F. Atoms within 0.35 Å of a plane are labelled, and values inside their cores mean nothing. Any specks or ragged edges where the density is low are numerical noise.

VASP averages an electron's electrostatic energy in the smooth density over a small sphere round each nucleus. Between atoms of one element, a lower energy tends to bind the core electrons more tightly. It isn't a core level, which also feels exchange and correlation, and the true shape of the atom's own shells inside its sphere. So calculated core levels can split by more or less. These are VASP's values in eV, with the atoms in order of atomic number.

```
 average (electrostatic) potential at core
       1-120.0285       2-120.2752       3-120.0478       4-120.0478       5-119.5986
       6-119.5780       7-119.5986       8-119.5780       9-119.4159      10-119.4159
      11-120.1873      12-120.2752      13-120.1873      14-119.4915      15-119.4915
      16-120.0285      17-120.0978      18-120.4348      19-120.1575      20-120.1575
      21-119.6655      22-119.5858      23-119.6655      24-119.5858      25-119.4344
      26-119.4344      27-120.4952      28-120.4348      29-120.4952      30-119.3962
      31-119.3962      32-120.0978      33 -61.3022      34 -61.3022      35 -61.1707
      36 -61.1707      37 -61.8371      38 -61.8316      39 -61.2916      40 -61.2916
      41 -69.7344      42 -69.7368      43 -70.1682      44 -70.1682      45 -69.7344
      46 -69.7368      47 -70.2251      48 -70.2251      49 -74.9988      50 -74.9988
      51 -75.0847      52 -75.0847      53 -74.8403      54 -74.8403      55 -75.1003
      56 -75.1003
```

| Site | Energy at the core (eV) | Below the element's mean (eV) | Madelung potential of the Bader charges (V) | Of the nominal charges (V) |
| --- | --- | --- | --- | --- |
| Cs1 | -74.999 | -0.01 | -7.16 | -8.33 |
| Cs2 | -75.085 | +0.08 | -7.57 | -8.84 |
| Cs3 | -74.840 | -0.17 | -7.51 | -8.79 |
| Cs4 | -75.100 | +0.09 | -7.57 | -8.84 |
| Zn1 | -69.734 | -0.23 | -17.36 | -22.46 |
| Zn2 | -69.737 | -0.23 | -17.48 | -22.58 |
| Zn3 | -70.168 | +0.20 | -16.92 | -22.26 |
| Zn4 | -70.225 | +0.26 | -17.01 | -22.49 |
| Cu1 | -61.302 | -0.10 | -6.58 | -9.16 |
| Cu2 | -61.171 | -0.23 | -8.22 | -10.93 |
| Cu3 | -61.837 | +0.44 | -6.09 | -8.78 |
| Cu4 | -61.832 | +0.43 | -6.06 | -8.77 |
| Cu5 | -61.292 | -0.11 | -8.13 | -10.88 |
| F1 | -120.028 | +0.16 | +8.06 | +10.62 |
| F2 | -120.275 | +0.41 | +8.52 | +11.62 |
| F3 | -120.048 | +0.18 | +7.87 | +10.49 |
| F4 | -119.599 | -0.27 | +8.20 | +10.72 |
| F5 | -119.578 | -0.29 | +8.29 | +10.78 |
| F6 | -119.416 | -0.45 | +8.39 | +10.85 |
| F7 | -120.187 | +0.32 | +8.33 | +11.40 |
| F8 | -119.492 | -0.38 | +7.79 | +10.32 |
| F9 | -120.098 | +0.23 | +7.84 | +10.32 |
| F10 | -120.435 | +0.57 | +8.32 | +11.49 |
| F11 | -120.157 | +0.29 | +7.87 | +10.56 |
| F12 | -119.665 | -0.20 | +8.27 | +10.70 |
| F13 | -119.586 | -0.28 | +8.22 | +10.65 |
| F14 | -119.434 | -0.43 | +8.41 | +10.90 |
| F15 | -120.495 | +0.63 | +8.34 | +11.50 |
| F16 | -119.396 | -0.47 | +7.76 | +10.28 |

The Madelung potentials are Ewald sums over point charges at the other nuclei. A higher one binds electrons more tightly, but it leaves out the atom's own charge and the shapes of its neighbours, so it need not follow small shifts. Their energy, E = ½ Σ qV, is -4.48 eV per atom with the Bader charges and -7.63 with the nominal ones.

## Thermal expansion and heat capacity of polymorph S2

The phonons here are calculated in the learned interatomic potential that was used for the structure search.

A harmonic crystal doesn't expand. A real one does because its frequencies change with strain, so that straining it can lower the phonons' free energy at the cost of some elastic energy. Two routes are taken. The first expands to first order about the static structure, which gives every direction. The second finds the least of the free energy over several volumes, which also gives the bulk modulus against temperature, but it keeps the static shape of the cell at each volume. Neither includes the change of frequency that the phonons' own amplitudes bring.

### Polymorph S2

The structure (P-1, 56 atoms) was taken from DFT and relaxed again in the learned potential, since phonons need a structure at rest in the forces that are used. Its volume went from 16.145 to 16.496 Å³ per atom, a change of 2.2%, and the furthest that an atom moved within the cell was 0.206 Å. The conventional cell is then a = 6.242, b = 7.235 and c = 20.498 Å, with α = 88.7°, β = 88.4° and γ = 86.9°.

The force constants come from moving each of the 56 atoms of the primitive cell by ±0.02 Å along three axes, in a supercell of 448 atoms whose shortest repeat is 19.6 Å. On a mesh of 10×8×4 wave vectors, which avoids Γ, the frequencies reach 18.86 THz and average 6.44 THz. The lowest is 0.15 THz, so none is imaginary.

The mesh's modes are spread as follows, per atom of the crystal. Each mode is divided among the elements by their shares of its kinetic energy.

| Frequency (THz) | All | F | Cu | Zn | Cs |
| --- | --- | --- | --- | --- | --- |
| 0.00 to 0.63 | 0.0123 | 0.0029 | 0.0023 | 0.0022 | 0.0050 |
| 0.63 to 1.26 | 0.1379 | 0.0207 | 0.0186 | 0.0103 | 0.0883 |
| 1.26 to 1.89 | 0.2239 | 0.0460 | 0.0596 | 0.0173 | 0.1011 |
| 1.89 to 2.51 | 0.2922 | 0.0481 | 0.0812 | 0.0229 | 0.1400 |
| 2.51 to 3.14 | 0.2106 | 0.0468 | 0.0889 | 0.0232 | 0.0517 |
| 3.14 to 3.77 | 0.1746 | 0.0691 | 0.0517 | 0.0375 | 0.0163 |
| 3.77 to 4.40 | 0.1704 | 0.0727 | 0.0301 | 0.0549 | 0.0128 |
| 4.40 to 5.03 | 0.1539 | 0.0978 | 0.0121 | 0.0379 | 0.0061 |
| 5.03 to 5.66 | 0.1711 | 0.1157 | 0.0130 | 0.0394 | 0.0029 |
| 5.66 to 6.29 | 0.1731 | 0.1398 | 0.0085 | 0.0233 | 0.0015 |
| 6.29 to 6.92 | 0.1328 | 0.1054 | 0.0044 | 0.0223 | 0.0007 |
| 6.92 to 7.54 | 0.1488 | 0.1157 | 0.0037 | 0.0288 | 0.0006 |
| 7.54 to 8.17 | 0.1144 | 0.0973 | 0.0021 | 0.0146 | 0.0005 |
| 8.17 to 8.80 | 0.1067 | 0.0890 | 0.0017 | 0.0157 | 0.0003 |
| 8.80 to 9.43 | 0.1170 | 0.0955 | 0.0022 | 0.0190 | 0.0002 |
| 9.43 to 10.06 | 0.0827 | 0.0623 | 0.0011 | 0.0192 | 0.0001 |
| 10.06 to 10.69 | 0.0761 | 0.0578 | 0.0006 | 0.0175 | 0.0002 |
| 10.69 to 11.32 | 0.0525 | 0.0474 | 0.0002 | 0.0048 | 0.0001 |
| 11.32 to 11.95 | 0.0205 | 0.0178 | 0.0000 | 0.0027 | 0.0000 |
| 11.95 to 12.57 | 0.0150 | 0.0142 | 0.0002 | 0.0005 | 0.0000 |
| 12.57 to 13.20 | 0.0606 | 0.0564 | 0.0007 | 0.0035 | 0.0000 |
| 13.20 to 13.83 | 0.0608 | 0.0570 | 0.0009 | 0.0029 | 0.0000 |
| 13.83 to 14.46 | 0.0674 | 0.0610 | 0.0020 | 0.0044 | 0.0000 |
| 14.46 to 15.09 | 0.0568 | 0.0514 | 0.0023 | 0.0030 | 0.0000 |
| 15.09 to 15.72 | 0.0403 | 0.0323 | 0.0076 | 0.0005 | 0.0000 |
| 15.72 to 16.35 | 0.0396 | 0.0290 | 0.0105 | 0.0002 | 0.0000 |
| 16.35 to 16.98 | 0.0336 | 0.0263 | 0.0071 | 0.0002 | 0.0000 |
| 16.98 to 17.60 | 0.0183 | 0.0138 | 0.0044 | 0.0001 | 0.0000 |
| 17.60 to 18.23 | 0.0210 | 0.0145 | 0.0064 | 0.0000 | 0.0000 |
| 18.23 to 18.86 | 0.0152 | 0.0108 | 0.0044 | 0.0000 | 0.0000 |

#### Heat capacity and entropy

With x = hν/kT, a mode adds k·x²eˣ/(eˣ − 1)² to the heat capacity, k[x/(eˣ − 1) − ln(1 − e⁻ˣ)] to the entropy, and hν/2 + kT ln(1 − e⁻ˣ) to the free energy. These are averaged over the mesh, and given per atom. The mean square frequency is 60.83 THz², which corresponds to a Debye temperature of (h/k)·√(5⟨ν²⟩/3) = 483 K.

| T (K) | Free energy (meV) | Energy (meV) | Entropy (k) | Cv (k) | Cv (J/(g K)) |
| --- | --- | --- | --- | --- | --- |
| 0 | 39.94 | 39.94 | 0.0000 | 0.0000 | 0.0000 |
| 30 | 39.75 | 40.36 | 0.2390 | 0.4624 | 0.0797 |
| 40 | 39.47 | 40.86 | 0.4024 | 0.6813 | 0.1174 |
| 50 | 39.05 | 41.53 | 0.5764 | 0.8829 | 0.1521 |
| 75 | 37.33 | 43.92 | 1.0191 | 1.3128 | 0.2262 |
| 100 | 34.67 | 47.12 | 1.4447 | 1.6483 | 0.2840 |
| 125 | 31.13 | 50.96 | 1.8417 | 1.9079 | 0.3287 |
| 150 | 26.76 | 55.30 | 2.2081 | 2.1090 | 0.3633 |
| 200 | 15.81 | 65.04 | 2.8562 | 2.3880 | 0.4114 |
| 250 | 2.28 | 75.73 | 3.4093 | 2.5620 | 0.4414 |
| 300 | −13.46 | 87.03 | 3.8870 | 2.6744 | 0.4608 |
| 350 | −31.13 | 98.72 | 4.3053 | 2.7501 | 0.4738 |
| 400 | −50.49 | 110.69 | 4.6762 | 2.8029 | 0.4829 |
| 450 | −71.37 | 122.85 | 5.0087 | 2.8410 | 0.4894 |
| 500 | −93.61 | 135.16 | 5.3095 | 2.8692 | 0.4943 |
| 600 | −141.70 | 160.06 | 5.8363 | 2.9073 | 0.5009 |
| 700 | −193.98 | 185.22 | 6.2864 | 2.9310 | 0.5050 |
| 800 | −249.88 | 210.55 | 6.6789 | 2.9468 | 0.5077 |
| 900 | −308.96 | 236.00 | 7.0266 | 2.9577 | 0.5096 |
| 1000 | −370.88 | 261.52 | 7.3386 | 2.9656 | 0.5109 |

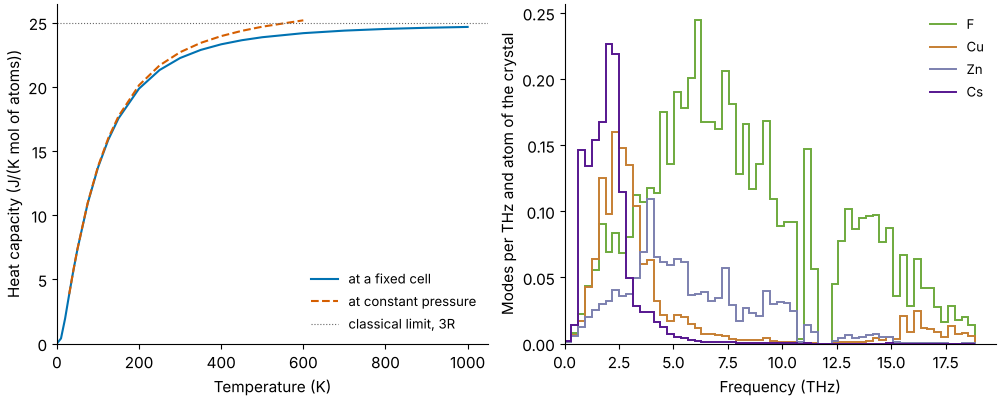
The lattice's heat capacity in S2 (left), and the density of the phonons from which it comes, divided among the elements by their shares of each mode's kinetic energy (right). The curve at constant pressure ends before the strain from warming passes 1.7% in the mean or 3% in one direction.

#### Stiffness

The cell was strained by ±0.6% in each of the six Voigt directions, with shears as engineering strains, and its atoms were relaxed each time. x, y and z are the Cartesian axes in which the conventional cell's unit vectors are a = (1.000, 0.000, 0.000), b = (0.054, 0.999, 0.000), c = (0.028, 0.022, 0.999). Stresses are in GPa, and positive in tension.

| Strain | xx | yy | zz | yz | xz | xy | Energy (meV/atom) | Largest shift (Å) |
| --- | --- | --- | --- | --- | --- | --- | --- | --- |
| +xx | 0.344 | 0.139 | 0.119 | 0.008 | −0.007 | −0.002 | 0.107 | 0.017 |
| −xx | −0.360 | −0.144 | −0.122 | −0.008 | 0.007 | 0.001 | 0.111 | 0.016 |
| +yy | 0.140 | 0.497 | 0.182 | 0.063 | −0.013 | 0.031 | 0.153 | 0.029 |
| −yy | −0.143 | −0.500 | −0.186 | −0.059 | 0.016 | −0.036 | 0.154 | 0.032 |
| +zz | 0.119 | 0.182 | 0.356 | 0.058 | −0.014 | 0.000 | 0.110 | 0.032 |
| −zz | −0.122 | −0.187 | −0.371 | −0.054 | 0.015 | −0.002 | 0.114 | 0.035 |
| +yz | 0.008 | 0.062 | 0.057 | 0.120 | −0.008 | −0.005 | 0.037 | 0.020 |
| −yz | −0.008 | −0.061 | −0.055 | −0.117 | 0.008 | 0.005 | 0.036 | 0.021 |
| +xz | −0.007 | −0.015 | −0.015 | −0.008 | 0.071 | 0.016 | 0.022 | 0.011 |
| −xz | 0.007 | 0.014 | 0.014 | 0.008 | −0.071 | −0.016 | 0.022 | 0.011 |
| +xy | −0.002 | 0.034 | 0.001 | −0.005 | 0.015 | 0.037 | 0.011 | 0.016 |
| −xy | 0.002 | −0.033 | −0.002 | 0.005 | −0.016 | −0.036 | 0.011 | 0.017 |

Each column of the stiffness is the difference between two such stresses over 0.012. So C₁₁ = (0.344 − (−0.360))/0.012 = 58.7 GPa. Making the matrix symmetric and giving it the relaxed structure's symmetry changes no entry by more than 0.1 GPa.

| C (GPa) | xx | yy | zz | yz | xz | xy |
| --- | --- | --- | --- | --- | --- | --- |
| xx | 58.7 | 23.6 | 20.1 | 1.4 | −1.2 | −0.3 |
| yy | 23.6 | 83.0 | 30.7 | 10.2 | −2.4 | 5.6 |
| zz | 20.1 | 30.7 | 60.5 | 9.3 | −2.4 | 0.2 |
| yz | 1.4 | 10.2 | 9.3 | 19.7 | −1.3 | −0.8 |
| xz | −1.2 | −2.4 | −2.4 | −1.3 | 11.9 | 2.6 |
| xy | −0.3 | 5.6 | 0.2 | −0.8 | 2.6 | 6.1 |

Its least eigenvalue is 4.4 GPa, so it resists every strain. Its inverse is the compliance S, and one over the sum of S's upper left nine entries is the static bulk modulus under even pressure, 34.7 GPa.

#### Grüneisen parameters

The force constants were calculated again in each of the twelve strained cells. A mode with eigenvector e and angular frequency ω then has γᵢ = −⟨e|∂D/∂εᵢ|e⟩/(2ω²) = −∂ln ω/∂εᵢ, where D is the dynamical matrix, and its volume parameter is the mean of γ along x, y and z. The optical modes at Γ are these. Modes within 0.005 THz share their mean. No separate long-range electric term is added to the phonons, so the splitting of longitudinal from transverse optical modes is missing at Γ and rough near it.

| Mode | THz | Mostly | γ xx | γ yy | γ zz | γ volume |
| --- | --- | --- | --- | --- | --- | --- |
| 4 | 0.63 | Cs 47% | 0.15 | −0.38 | 0.66 | 0.14 |
| 5 | 0.78 | Cs 47% | 0.45 | 0.56 | 0.06 | 0.36 |
| 6 | 0.89 | Cu 39% | −0.44 | −1.91 | −0.81 | −1.05 |
| 7 | 0.91 | Cs 59% | 1.05 | 1.24 | 3.99 | 2.09 |
| 8 | 1.09 | Cs 73% | −0.16 | 0.22 | 1.38 | 0.48 |
| 9 | 1.09 | Cs 71% | −0.16 | 0.22 | 1.38 | 0.48 |
| 10 | 1.15 | Cs 42% | −1.03 | −5.39 | −2.03 | −2.82 |
| 11 | 1.16 | Cs 71% | 0.68 | −1.20 | 0.62 | 0.03 |
| 12 | 1.30 | Cs 66% | −0.95 | −2.57 | −0.41 | −1.31 |
| 13 | 1.38 | Cs 89% | 1.35 | −0.47 | 1.26 | 0.71 |
| 14 | 1.45 | Cs 75% | 3.58 | 0.11 | 0.44 | 1.37 |
| 15 | 1.51 | Cs 69% | 3.10 | 0.98 | 1.25 | 1.77 |
| 16 | 1.54 | Cs 61% | 1.66 | 0.84 | 1.30 | 1.27 |
| 17 | 1.58 | Cs 41% | 0.78 | 1.09 | 0.71 | 0.86 |
| 18 | 1.65 | Cs 40% | 0.96 | 1.10 | 2.36 | 1.47 |
| 19 | 1.70 | Cu 40% | 1.95 | 2.84 | 3.61 | 2.80 |
| 20 | 1.81 | Cs 39% | 0.35 | 0.72 | 2.30 | 1.12 |
| 21 | 1.84 | Cu 64% | 0.13 | 0.12 | −0.28 | −0.01 |
| 22 | 1.87 | F 80% | 2.43 | 2.46 | 6.06 | 3.65 |
| 23 | 1.89 | F 33% | 1.00 | 1.69 | 3.15 | 1.94 |
| 24 | 1.94 | Cs 63% | 0.47 | 0.60 | 1.80 | 0.96 |
| 25 | 1.97 | Cu 41% | 0.16 | 0.43 | 0.30 | 0.30 |
| 26 | 2.01 | Cu 52% | 0.96 | 0.31 | 1.00 | 0.76 |
| 27 | 2.02 | Zn 29% | 0.43 | 0.42 | 0.22 | 0.36 |
| 28 | 2.13 | Cs 81% | 2.22 | −0.22 | 1.05 | 1.02 |
| 29 | 2.15 | Cs 83% | 2.89 | −0.03 | 1.31 | 1.39 |
| 30 | 2.17 | Cs 53% | 0.58 | 0.06 | 1.98 | 0.87 |
| 31 | 2.24 | Cs 53% | 0.86 | 2.17 | 1.23 | 1.42 |
| 32 | 2.26 | Cs 69% | 1.58 | 1.31 | 1.86 | 1.59 |
| 33 | 2.35 | Cs 48% | 1.33 | 1.31 | 2.32 | 1.65 |
| 34 | 2.38 | Cs 49% | 1.91 | 1.99 | 1.71 | 1.87 |
| 35 | 2.43 | Cs 45% | 2.09 | 2.10 | 1.83 | 2.01 |
| 36 | 2.49 | Cs 43% | 3.09 | 1.62 | 0.95 | 1.89 |
| 37 | 2.53 | Cs 39% | 1.49 | 1.12 | 1.82 | 1.47 |
| 38 | 2.53 | Cu 42% | 1.49 | 1.12 | 1.82 | 1.47 |
| 39 | 2.55 | Cu 53% | 1.15 | 0.78 | 1.13 | 1.02 |
| 40 | 2.60 | Cs 38% | 1.12 | 1.17 | 1.40 | 1.23 |
| 41 | 2.62 | Cs 58% | 1.09 | 1.68 | 2.70 | 1.83 |
| 42 | 2.65 | Cs 43% | 1.77 | 1.33 | 1.82 | 1.64 |
| 43 | 2.68 | Cs 49% | 3.17 | 1.04 | 0.74 | 1.65 |
| 44 | 2.73 | Cu 41% | 1.90 | 0.93 | 1.70 | 1.51 |
| 45 | 2.79 | Cs 58% | 2.00 | 1.12 | 2.70 | 1.94 |
| 46 | 2.91 | Cu 54% | 0.99 | 1.07 | 2.46 | 1.51 |
| 47 | 2.93 | Cu 68% | 2.87 | 1.42 | 1.73 | 2.01 |
| 48 | 2.97 | Cu 54% | 1.92 | 0.76 | 1.85 | 1.51 |
| 49 | 3.08 | Cu 50% | 1.39 | 1.20 | 1.73 | 1.44 |
| 50 | 3.12 | Cu 54% | 1.55 | 0.92 | 0.97 | 1.14 |
| 51 | 3.13 | F 54% | 1.52 | 0.41 | 0.49 | 0.81 |
| 52 | 3.17 | Cu 56% | 0.80 | 1.51 | 1.92 | 1.41 |
| 53 | 3.26 | Cu 38% | 0.51 | 0.69 | 0.51 | 0.57 |
| 54 | 3.29 | F 40% | 1.27 | 0.27 | 0.67 | 0.74 |
| 55 | 3.33 | Cu 50% | 0.62 | 0.59 | 0.75 | 0.65 |
| 56 | 3.41 | F 48% | 1.57 | 0.74 | 0.73 | 1.01 |
| 57 | 3.50 | F 56% | 1.06 | 0.63 | 0.91 | 0.87 |
| 58 | 3.68 | F 38% | −0.02 | 0.73 | 0.55 | 0.42 |
| 59 | 3.69 | F 49% | 0.39 | −0.16 | 0.17 | 0.13 |
| 60 | 3.83 | Zn 62% | 0.28 | 0.26 | 0.00 | 0.18 |
| 61 | 3.86 | Zn 44% | 0.72 | 0.39 | 1.64 | 0.92 |
| 62 | 3.93 | Zn 46% | 0.86 | 0.87 | 1.31 | 1.02 |
| 63 | 3.99 | Zn 48% | 0.53 | 2.28 | 0.72 | 1.18 |
| 64 | 4.11 | Zn 37% | 0.47 | 0.38 | 1.18 | 0.68 |
| 65 | 4.24 | F 48% | 0.55 | 0.74 | 0.84 | 0.71 |
| 66 | 4.25 | F 35% | 0.85 | 2.74 | 1.33 | 1.64 |
| 67 | 4.27 | F 34% | 0.16 | 0.70 | 0.76 | 0.54 |
| 68 | 4.35 | F 76% | 1.21 | 1.01 | 1.85 | 1.36 |
| 69 | 4.36 | F 54% | 1.37 | 0.53 | 0.26 | 0.72 |
| 70 | 4.41 | F 43% | 0.81 | 1.05 | 0.95 | 0.94 |
| 71 | 4.43 | F 57% | 0.75 | 0.43 | 1.00 | 0.73 |
| 72 | 4.54 | F 56% | 0.56 | 0.58 | 1.19 | 0.78 |
| 73 | 4.54 | F 77% | 0.56 | 0.58 | 1.19 | 0.78 |
| 74 | 4.68 | F 59% | 0.44 | 0.39 | 0.25 | 0.36 |
| 75 | 4.68 | F 50% | 0.44 | 0.39 | 0.25 | 0.36 |
| 76 | 4.89 | F 65% | 0.55 | 0.71 | 1.07 | 0.78 |
| 77 | 5.04 | F 74% | 0.50 | 0.00 | 0.85 | 0.45 |
| 78 | 5.08 | F 73% | 0.49 | 0.51 | 0.54 | 0.51 |
| 79 | 5.24 | F 86% | 0.80 | 1.14 | 0.77 | 0.90 |
| 80 | 5.25 | F 72% | 0.74 | 1.56 | 0.91 | 1.07 |
| 81 | 5.31 | F 76% | 0.91 | 1.04 | 0.68 | 0.87 |
| 82 | 5.32 | F 64% | 0.78 | 1.07 | 0.38 | 0.74 |
| 83 | 5.41 | F 65% | 0.74 | 1.47 | 0.61 | 0.94 |
| 84 | 5.44 | F 56% | 0.55 | 0.86 | 0.78 | 0.73 |
| 85 | 5.50 | F 85% | 0.45 | 1.35 | 0.87 | 0.89 |
| 86 | 5.53 | F 65% | 0.31 | 0.69 | 0.51 | 0.51 |
| 87 | 5.66 | Zn 51% | 0.26 | 1.02 | 0.51 | 0.59 |
| 88 | 5.81 | F 87% | 0.64 | 1.13 | 0.64 | 0.80 |
| 89 | 5.83 | F 79% | 0.17 | 0.88 | 0.90 | 0.65 |
| 90 | 5.94 | F 90% | 1.19 | 0.35 | 0.61 | 0.72 |
| 91 | 5.97 | F 81% | 0.28 | 0.39 | 0.97 | 0.55 |
| 92 | 6.01 | F 86% | 1.51 | 0.13 | 0.10 | 0.58 |
| 93 | 6.02 | F 96% | 2.60 | 1.18 | 0.86 | 1.55 |
| 94 | 6.04 | F 95% | 2.98 | 1.04 | 0.76 | 1.59 |
| 95 | 6.08 | F 92% | 1.08 | 1.16 | 0.73 | 0.99 |
| 96 | 6.09 | F 83% | 1.08 | 1.16 | 0.73 | 0.99 |
| 97 | 6.11 | F 83% | 1.42 | 0.33 | 0.26 | 0.67 |
| 98 | 6.14 | F 89% | 0.69 | 1.37 | 0.65 | 0.90 |
| 99 | 6.20 | F 90% | 0.65 | 1.14 | 1.46 | 1.08 |
| 100 | 6.30 | F 88% | 0.54 | 0.75 | 1.29 | 0.86 |
| 101 | 6.46 | F 91% | 0.57 | −0.14 | 0.26 | 0.23 |
| 102 | 6.51 | F 83% | 0.51 | 1.17 | 1.38 | 1.02 |
| 103 | 6.58 | F 90% | 1.13 | 0.46 | 1.22 | 0.94 |
| 104 | 6.62 | F 72% | 0.35 | 0.48 | 0.79 | 0.54 |
| 105 | 6.70 | F 85% | 0.62 | 0.00 | 0.54 | 0.39 |
| 106 | 6.95 | F 82% | 0.64 | 1.06 | 0.70 | 0.80 |
| 107 | 7.07 | F 80% | 0.52 | 1.06 | 0.75 | 0.78 |
| 108 | 7.37 | F 93% | 1.92 | 1.58 | 1.12 | 1.54 |
| 109 | 7.42 | F 91% | 0.89 | 0.43 | 1.09 | 0.80 |
| 110 | 7.46 | F 92% | 1.68 | 1.40 | 1.08 | 1.39 |
| 111 | 7.52 | Zn 72% | 0.52 | 0.33 | 0.43 | 0.43 |
| 112 | 7.53 | Zn 72% | 0.58 | 0.36 | 0.45 | 0.47 |
| 113 | 7.56 | F 85% | 0.62 | 1.45 | 1.54 | 1.20 |
| 114 | 7.58 | F 87% | 0.91 | 1.60 | 1.57 | 1.36 |
| 115 | 7.87 | F 76% | 0.17 | 1.59 | 0.63 | 0.80 |
| 116 | 7.92 | F 97% | 0.79 | 0.88 | 0.97 | 0.88 |
| 117 | 7.97 | F 93% | 0.50 | 0.84 | 0.82 | 0.72 |
| 118 | 8.26 | F 72% | 0.92 | 0.34 | 0.45 | 0.57 |
| 119 | 8.35 | F 67% | 1.51 | 0.30 | 0.56 | 0.79 |
| 120 | 8.44 | F 69% | 1.20 | 1.11 | 0.73 | 1.01 |
| 121 | 8.48 | F 83% | 0.42 | 1.94 | 0.80 | 1.05 |
| 122 | 8.51 | F 77% | 0.68 | 1.75 | 0.90 | 1.11 |
| 123 | 8.59 | F 80% | 0.34 | 1.61 | 0.82 | 0.92 |
| 124 | 8.71 | F 76% | 0.39 | 2.13 | 0.90 | 1.14 |
| 125 | 8.82 | F 88% | 0.79 | 0.55 | 0.75 | 0.70 |
| 126 | 9.01 | F 87% | 0.30 | 1.83 | 0.78 | 0.97 |
| 127 | 9.02 | F 88% | 0.38 | 1.55 | 0.64 | 0.86 |
| 128 | 9.11 | F 83% | 0.43 | 0.45 | 0.64 | 0.51 |
| 129 | 9.13 | F 82% | 0.35 | 0.71 | 0.39 | 0.48 |
| 130 | 9.21 | F 67% | 0.24 | 1.36 | 1.72 | 1.10 |
| 131 | 9.26 | F 67% | 0.24 | 0.98 | 1.32 | 0.84 |
| 132 | 9.60 | F 87% | 3.00 | 1.26 | 0.39 | 1.55 |
| 133 | 9.60 | F 88% | 3.00 | 1.26 | 0.39 | 1.55 |
| 134 | 9.66 | F 81% | 1.05 | 0.38 | 0.68 | 0.70 |
| 135 | 9.79 | F 76% | 1.22 | 0.58 | 0.75 | 0.85 |
| 136 | 9.82 | F 73% | 1.05 | 0.63 | 0.97 | 0.89 |
| 137 | 9.97 | F 85% | 1.47 | 0.56 | 0.70 | 0.91 |
| 138 | 9.98 | F 83% | 1.43 | 0.70 | 0.84 | 0.99 |
| 139 | 10.29 | F 62% | 0.93 | 0.68 | 0.81 | 0.81 |
| 140 | 10.53 | F 71% | 1.07 | 0.78 | 0.62 | 0.83 |
| 141 | 11.05 | F 96% | 0.76 | 0.85 | 0.37 | 0.66 |
| 142 | 11.06 | F 97% | 0.76 | 0.91 | 0.38 | 0.68 |
| 143 | 11.33 | F 85% | 1.33 | 1.22 | 0.31 | 0.95 |
| 144 | 11.35 | F 86% | 1.27 | 1.17 | 0.36 | 0.93 |
| 145 | 12.40 | F 97% | 0.04 | 0.58 | −0.10 | 0.17 |
| 146 | 12.60 | F 93% | 0.14 | 0.78 | 0.70 | 0.54 |
| 147 | 12.71 | F 93% | 0.52 | 1.45 | 0.78 | 0.92 |
| 148 | 12.87 | F 87% | 0.56 | 1.36 | 1.45 | 1.13 |
| 149 | 13.07 | F 97% | 0.19 | 1.41 | 0.44 | 0.68 |
| 150 | 13.40 | F 94% | 0.25 | 1.31 | 0.64 | 0.73 |
| 151 | 13.60 | F 94% | 0.30 | 1.05 | 0.78 | 0.71 |
| 152 | 13.71 | F 94% | 0.54 | 0.94 | 0.85 | 0.77 |
| 153 | 14.06 | F 94% | 0.52 | 0.89 | 0.88 | 0.76 |
| 154 | 14.24 | F 91% | 0.24 | 0.40 | 0.27 | 0.30 |
| 155 | 14.56 | F 87% | 0.32 | 0.88 | 0.74 | 0.65 |
| 156 | 14.59 | F 97% | 0.32 | 1.04 | 0.84 | 0.73 |
| 157 | 14.79 | F 91% | 0.67 | 0.83 | 0.78 | 0.76 |
| 158 | 15.16 | F 92% | 0.61 | 0.78 | 0.71 | 0.70 |
| 159 | 15.39 | F 87% | 0.15 | 0.53 | 0.34 | 0.34 |
| 160 | 15.66 | F 70% | 0.18 | 1.51 | 0.14 | 0.61 |
| 161 | 15.69 | F 71% | 0.20 | 1.48 | 0.13 | 0.60 |
| 162 | 16.12 | F 70% | 0.17 | 1.71 | 0.37 | 0.75 |
| 163 | 16.13 | F 70% | 0.15 | 1.66 | 0.38 | 0.73 |
| 164 | 16.31 | F 98% | 0.24 | 0.89 | 0.53 | 0.55 |
| 165 | 16.62 | F 76% | 0.09 | 0.30 | 0.24 | 0.21 |
| 166 | 17.07 | F 75% | −0.03 | 0.06 | −0.07 | −0.02 |
| 167 | 17.62 | F 67% | 0.19 | 0.88 | 0.55 | 0.54 |
| 168 | 18.44 | F 71% | 0.20 | 0.75 | 0.44 | 0.46 |

Over the whole mesh, with the branches numbered by frequency at each wave vector:

| Branch | Range (THz) | Mean γ | Its standard deviation | Heat capacity at 300 K (k) | Mostly |
| --- | --- | --- | --- | --- | --- |
| 1 | 0.15 to 0.79 | −1.80 | 5.45 | 0.999 | Cs 65% |
| 2 | 0.25 to 0.86 | 0.43 | 1.67 | 0.999 | Cs 72% |
| 3 | 0.33 to 1.00 | 0.05 | 1.21 | 0.999 | Cs 70% |
| 4 | 0.55 to 1.06 | 0.26 | 0.69 | 0.998 | Cs 73% |
| 5 | 0.66 to 1.25 | 0.01 | 1.13 | 0.998 | Cs 55% |
| 6 | 0.88 to 1.31 | 0.47 | 0.75 | 0.997 | Cs 55% |
| 7 | 0.92 to 1.33 | 0.84 | 1.21 | 0.997 | Cs 52% |
| 8 | 1.01 to 1.35 | 0.95 | 0.96 | 0.997 | Cs 52% |
| 9 | 1.09 to 1.41 | 0.92 | 1.04 | 0.997 | Cs 49% |
| 10 | 1.13 to 1.50 | 1.00 | 1.00 | 0.996 | Cs 50% |
| 11 | 1.18 to 1.52 | 0.98 | 0.63 | 0.996 | Cs 54% |
| 12 | 1.28 to 1.60 | 0.85 | 0.56 | 0.996 | Cs 55% |
| 13 | 1.31 to 1.63 | 1.04 | 0.58 | 0.995 | Cs 54% |
| 14 | 1.39 to 1.67 | 1.14 | 0.51 | 0.995 | Cs 48% |
| 15 | 1.44 to 1.72 | 1.37 | 0.52 | 0.995 | Cs 44% |
| 16 | 1.47 to 1.77 | 1.40 | 0.45 | 0.994 | Cs 43% |
| 17 | 1.50 to 1.80 | 1.64 | 0.58 | 0.994 | Cs 42% |
| 18 | 1.56 to 1.85 | 1.78 | 0.51 | 0.994 | Cs 38% |
| 19 | 1.70 to 1.90 | 1.96 | 0.68 | 0.993 | Cs 37% |
| 20 | 1.73 to 1.91 | 1.50 | 0.44 | 0.993 | Cs 42% |
| 21 | 1.79 to 1.95 | 1.47 | 0.42 | 0.993 | Cs 45% |
| 22 | 1.83 to 2.00 | 1.31 | 0.37 | 0.992 | Cs 47% |
| 23 | 1.87 to 2.04 | 1.18 | 0.31 | 0.992 | Cs 51% |
| 24 | 1.91 to 2.08 | 1.15 | 0.31 | 0.991 | Cs 53% |
| 25 | 1.97 to 2.12 | 1.20 | 0.29 | 0.991 | Cs 54% |
| 26 | 2.03 to 2.14 | 1.25 | 0.34 | 0.991 | Cs 55% |
| 27 | 2.06 to 2.18 | 1.27 | 0.29 | 0.990 | Cs 53% |
| 28 | 2.09 to 2.21 | 1.33 | 0.23 | 0.990 | Cs 55% |
| 29 | 2.13 to 2.25 | 1.40 | 0.26 | 0.990 | Cs 53% |
| 30 | 2.16 to 2.27 | 1.41 | 0.27 | 0.989 | Cs 49% |
| 31 | 2.20 to 2.33 | 1.51 | 0.25 | 0.989 | Cs 47% |
| 32 | 2.25 to 2.37 | 1.46 | 0.22 | 0.989 | Cs 47% |
| 33 | 2.29 to 2.40 | 1.47 | 0.29 | 0.988 | Cs 43% |
| 34 | 2.31 to 2.44 | 1.50 | 0.26 | 0.988 | Cs 44% |
| 35 | 2.33 to 2.46 | 1.53 | 0.27 | 0.988 | Cs 40% |
| 36 | 2.37 to 2.49 | 1.56 | 0.23 | 0.987 | Cs 40% |
| 37 | 2.40 to 2.53 | 1.47 | 0.22 | 0.987 | Cu 39% |
| 38 | 2.45 to 2.58 | 1.46 | 0.20 | 0.987 | Cu 40% |
| 39 | 2.49 to 2.65 | 1.24 | 0.29 | 0.986 | Cu 39% |
| 40 | 2.53 to 2.68 | 1.40 | 0.34 | 0.986 | Cu 36% |
| 41 | 2.56 to 2.74 | 1.44 | 0.33 | 0.985 | Cu 38% |
| 42 | 2.61 to 2.80 | 1.43 | 0.35 | 0.984 | Cu 44% |
| 43 | 2.67 to 2.84 | 1.43 | 0.30 | 0.984 | Cu 43% |
| 44 | 2.72 to 2.89 | 1.38 | 0.35 | 0.983 | Cu 43% |
| 45 | 2.76 to 2.95 | 1.30 | 0.38 | 0.983 | Cu 46% |
| 46 | 2.83 to 3.00 | 1.46 | 0.37 | 0.982 | Cu 46% |
| 47 | 2.91 to 3.07 | 1.30 | 0.34 | 0.981 | Cu 46% |
| 48 | 2.96 to 3.15 | 1.25 | 0.31 | 0.980 | Cu 44% |
| 49 | 3.00 to 3.27 | 1.13 | 0.26 | 0.980 | Cu 41% |
| 50 | 3.06 to 3.37 | 1.16 | 0.27 | 0.979 | Cu 39% |
| 51 | 3.11 to 3.42 | 1.14 | 0.20 | 0.978 | Cu 38% |
| 52 | 3.18 to 3.48 | 1.02 | 0.24 | 0.977 | F 39% |
| 53 | 3.22 to 3.50 | 1.03 | 0.25 | 0.976 | F 39% |
| 54 | 3.28 to 3.56 | 1.04 | 0.24 | 0.976 | F 40% |
| 55 | 3.33 to 3.61 | 0.94 | 0.29 | 0.975 | F 42% |
| 56 | 3.38 to 3.66 | 1.00 | 0.21 | 0.974 | F 44% |
| 57 | 3.45 to 3.80 | 0.88 | 0.28 | 0.973 | F 43% |
| 58 | 3.56 to 3.84 | 0.84 | 0.31 | 0.972 | F 39% |
| 59 | 3.66 to 3.87 | 0.89 | 0.27 | 0.971 | F 38% |
| 60 | 3.68 to 3.90 | 0.83 | 0.27 | 0.970 | Zn 39% |
| 61 | 3.74 to 3.94 | 0.87 | 0.25 | 0.969 | Zn 38% |
| 62 | 3.76 to 3.99 | 0.96 | 0.20 | 0.968 | F 37% |
| 63 | 3.81 to 4.08 | 0.94 | 0.22 | 0.967 | F 38% |
| 64 | 3.86 to 4.14 | 0.94 | 0.32 | 0.966 | F 38% |
| 65 | 3.93 to 4.27 | 0.98 | 0.28 | 0.965 | F 40% |
| 66 | 4.03 to 4.31 | 0.90 | 0.22 | 0.964 | F 43% |
| 67 | 4.17 to 4.37 | 0.78 | 0.16 | 0.962 | F 48% |
| 68 | 4.24 to 4.43 | 0.82 | 0.14 | 0.961 | F 58% |
| 69 | 4.33 to 4.48 | 0.85 | 0.14 | 0.960 | F 66% |
| 70 | 4.39 to 4.59 | 0.89 | 0.15 | 0.958 | F 65% |
| 71 | 4.44 to 4.65 | 0.80 | 0.19 | 0.957 | F 64% |
| 72 | 4.50 to 4.74 | 0.86 | 0.14 | 0.956 | F 68% |
| 73 | 4.56 to 4.79 | 0.75 | 0.17 | 0.955 | F 61% |
| 74 | 4.66 to 4.83 | 0.71 | 0.22 | 0.954 | F 60% |
| 75 | 4.69 to 4.94 | 0.66 | 0.16 | 0.952 | F 61% |
| 76 | 4.78 to 4.98 | 0.62 | 0.13 | 0.951 | F 60% |
| 77 | 4.90 to 5.06 | 0.61 | 0.21 | 0.948 | F 68% |
| 78 | 4.95 to 5.16 | 0.64 | 0.22 | 0.947 | F 70% |
| 79 | 4.98 to 5.24 | 0.68 | 0.22 | 0.946 | F 68% |
| 80 | 5.04 to 5.28 | 0.66 | 0.22 | 0.945 | F 67% |
| 81 | 5.09 to 5.31 | 0.67 | 0.20 | 0.944 | F 66% |
| 82 | 5.20 to 5.39 | 0.70 | 0.16 | 0.942 | F 70% |
| 83 | 5.25 to 5.50 | 0.70 | 0.15 | 0.941 | F 66% |
| 84 | 5.32 to 5.54 | 0.66 | 0.21 | 0.939 | F 68% |
| 85 | 5.38 to 5.66 | 0.57 | 0.16 | 0.938 | F 67% |
| 86 | 5.44 to 5.70 | 0.56 | 0.13 | 0.937 | F 65% |
| 87 | 5.57 to 5.74 | 0.50 | 0.14 | 0.935 | F 67% |
| 88 | 5.64 to 5.85 | 0.66 | 0.13 | 0.932 | F 78% |
| 89 | 5.71 to 5.94 | 0.69 | 0.15 | 0.931 | F 80% |
| 90 | 5.77 to 5.96 | 0.69 | 0.13 | 0.930 | F 81% |
| 91 | 5.87 to 6.01 | 0.77 | 0.16 | 0.928 | F 83% |
| 92 | 5.90 to 6.07 | 0.89 | 0.23 | 0.927 | F 83% |
| 93 | 5.97 to 6.09 | 0.95 | 0.26 | 0.926 | F 85% |
| 94 | 6.00 to 6.11 | 0.89 | 0.20 | 0.925 | F 84% |
| 95 | 6.06 to 6.35 | 0.77 | 0.22 | 0.922 | F 78% |
| 96 | 6.08 to 6.40 | 0.79 | 0.18 | 0.921 | F 76% |
| 97 | 6.13 to 6.43 | 0.87 | 0.16 | 0.919 | F 82% |
| 98 | 6.15 to 6.49 | 0.86 | 0.21 | 0.918 | F 78% |
| 99 | 6.22 to 6.62 | 0.91 | 0.17 | 0.915 | F 79% |
| 100 | 6.31 to 6.71 | 0.84 | 0.14 | 0.913 | F 77% |
| 101 | 6.41 to 6.80 | 0.79 | 0.17 | 0.911 | F 81% |
| 102 | 6.46 to 6.91 | 0.80 | 0.16 | 0.908 | F 81% |
| 103 | 6.60 to 6.96 | 0.80 | 0.13 | 0.907 | F 82% |
| 104 | 6.62 to 7.03 | 0.84 | 0.17 | 0.905 | F 81% |
| 105 | 6.70 to 7.09 | 0.80 | 0.23 | 0.903 | F 82% |
| 106 | 6.93 to 7.18 | 0.88 | 0.17 | 0.900 | F 79% |
| 107 | 7.05 to 7.24 | 0.87 | 0.15 | 0.898 | F 78% |
| 108 | 7.14 to 7.41 | 0.83 | 0.23 | 0.895 | F 76% |
| 109 | 7.19 to 7.44 | 0.79 | 0.18 | 0.893 | F 75% |
| 110 | 7.29 to 7.48 | 0.90 | 0.15 | 0.891 | F 81% |
| 111 | 7.35 to 7.54 | 0.90 | 0.17 | 0.890 | F 75% |
| 112 | 7.40 to 7.60 | 0.93 | 0.15 | 0.888 | F 76% |
| 113 | 7.50 to 7.81 | 1.06 | 0.14 | 0.886 | F 85% |
| 114 | 7.55 to 7.88 | 1.14 | 0.18 | 0.884 | F 85% |
| 115 | 7.61 to 7.92 | 1.04 | 0.16 | 0.881 | F 84% |
| 116 | 7.65 to 8.05 | 1.07 | 0.18 | 0.879 | F 86% |
| 117 | 7.69 to 8.11 | 1.07 | 0.15 | 0.876 | F 84% |
| 118 | 7.74 to 8.31 | 1.04 | 0.13 | 0.873 | F 84% |
| 119 | 8.03 to 8.41 | 1.07 | 0.10 | 0.868 | F 85% |
| 120 | 8.06 to 8.46 | 1.06 | 0.12 | 0.866 | F 84% |
| 121 | 8.29 to 8.53 | 0.90 | 0.16 | 0.862 | F 84% |
| 122 | 8.33 to 8.59 | 0.92 | 0.16 | 0.861 | F 85% |
| 123 | 8.41 to 8.65 | 1.00 | 0.17 | 0.859 | F 84% |
| 124 | 8.46 to 8.70 | 0.99 | 0.15 | 0.857 | F 83% |
| 125 | 8.67 to 8.98 | 0.96 | 0.22 | 0.848 | F 86% |
| 126 | 8.72 to 9.16 | 1.05 | 0.18 | 0.846 | F 86% |
| 127 | 8.94 to 9.19 | 0.95 | 0.18 | 0.842 | F 84% |
| 128 | 8.95 to 9.26 | 0.67 | 0.33 | 0.839 | F 82% |
| 129 | 9.10 to 9.33 | 0.60 | 0.23 | 0.837 | F 82% |
| 130 | 9.20 to 9.43 | 0.90 | 0.28 | 0.834 | F 74% |
| 131 | 9.24 to 9.51 | 0.82 | 0.25 | 0.832 | F 75% |
| 132 | 9.29 to 9.69 | 0.97 | 0.34 | 0.827 | F 83% |
| 133 | 9.52 to 9.82 | 1.20 | 0.21 | 0.823 | F 76% |
| 134 | 9.61 to 9.96 | 1.01 | 0.16 | 0.820 | F 73% |
| 135 | 9.79 to 10.15 | 0.90 | 0.10 | 0.813 | F 70% |
| 136 | 9.81 to 10.21 | 0.87 | 0.09 | 0.811 | F 71% |
| 137 | 9.96 to 10.51 | 0.83 | 0.09 | 0.804 | F 81% |
| 138 | 9.99 to 10.58 | 0.84 | 0.09 | 0.803 | F 79% |
| 139 | 10.15 to 10.70 | 0.82 | 0.12 | 0.796 | F 75% |
| 140 | 10.21 to 10.78 | 0.80 | 0.12 | 0.793 | F 75% |
| 141 | 11.02 to 11.28 | 0.77 | 0.06 | 0.774 | F 93% |
| 142 | 11.04 to 11.32 | 0.77 | 0.06 | 0.773 | F 92% |
| 143 | 11.12 to 11.44 | 0.91 | 0.06 | 0.767 | F 87% |
| 144 | 11.14 to 11.45 | 0.92 | 0.05 | 0.766 | F 87% |
| 145 | 12.36 to 12.68 | 0.22 | 0.11 | 0.724 | F 95% |
| 146 | 12.55 to 13.01 | 0.55 | 0.21 | 0.715 | F 94% |
| 147 | 12.70 to 13.21 | 0.85 | 0.17 | 0.709 | F 92% |
| 148 | 12.88 to 13.33 | 0.94 | 0.11 | 0.703 | F 91% |
| 149 | 13.07 to 13.53 | 0.71 | 0.06 | 0.696 | F 95% |
| 150 | 13.29 to 13.57 | 0.71 | 0.04 | 0.689 | F 94% |
| 151 | 13.45 to 13.80 | 0.74 | 0.05 | 0.683 | F 94% |
| 152 | 13.66 to 13.98 | 0.76 | 0.07 | 0.676 | F 93% |
| 153 | 13.82 to 14.14 | 0.76 | 0.09 | 0.670 | F 92% |
| 154 | 13.95 to 14.29 | 0.61 | 0.14 | 0.664 | F 91% |
| 155 | 14.12 to 14.52 | 0.68 | 0.09 | 0.658 | F 89% |
| 156 | 14.19 to 14.67 | 0.65 | 0.17 | 0.653 | F 90% |
| 157 | 14.58 to 14.94 | 0.66 | 0.07 | 0.643 | F 91% |
| 158 | 14.64 to 15.18 | 0.61 | 0.12 | 0.636 | F 89% |
| 159 | 14.79 to 15.43 | 0.64 | 0.10 | 0.631 | F 90% |
| 160 | 14.96 to 15.68 | 0.59 | 0.05 | 0.615 | F 84% |
| 161 | 15.59 to 15.76 | 0.48 | 0.08 | 0.608 | F 72% |
| 162 | 15.71 to 16.22 | 0.36 | 0.17 | 0.594 | F 74% |
| 163 | 16.12 to 16.44 | 0.71 | 0.03 | 0.586 | F 71% |
| 164 | 16.15 to 16.82 | 0.56 | 0.15 | 0.575 | F 79% |
| 165 | 16.61 to 17.05 | 0.37 | 0.17 | 0.568 | F 78% |
| 166 | 17.04 to 17.62 | 0.11 | 0.05 | 0.549 | F 75% |
| 167 | 17.63 to 18.11 | 0.52 | 0.01 | 0.529 | F 69% |
| 168 | 18.14 to 18.86 | 0.48 | 0.01 | 0.506 | F 71% |

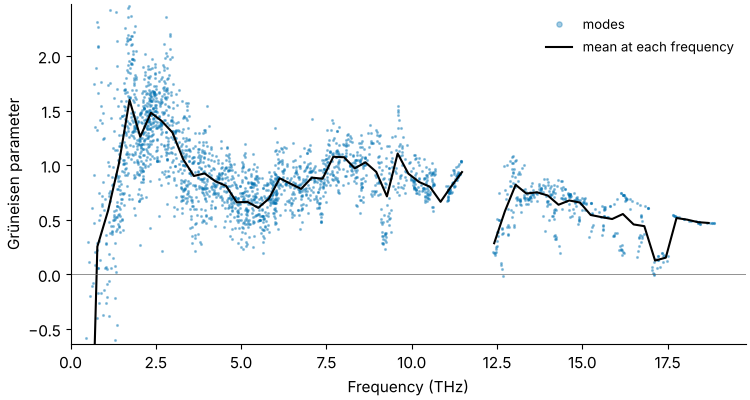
The volume Grüneisen parameters of 2,500 modes of S2 picked at random from the mesh, of which 34 lie outside the plot. A positive one softens as the crystal swells. Modes with a negative one hold 1.9% of the heat capacity at 300 K.

#### Expansion to first order

Warming at a fixed cell builds up a thermal pressure, positive in compression, whose slope with temperature is Σ c·γᵢ/V over the modes, where c is a mode's heat capacity. Letting the cell yield turns that into α = S·Σ c·γ/V. At 300 K, Cv = 2.6744 k per atom and V = 16.496 Å³ per atom, so Cv/V = 2.2383 MPa/K.

| Direction | γ, weighted by heat capacity | Thermal pressure's slope (MPa/K) | α (10⁻⁶/K) |
| --- | --- | --- | --- |
| xx | 1.002 | 2.243 | 26.82 |
| yy | 0.776 | 1.737 | 3.68 |
| zz | 1.004 | 2.246 | 30.57 |
| yz | −0.126 | −0.281 | −32.65 |
| xz | −0.096 | −0.215 | −18.14 |
| xy | 0.070 | 0.157 | 26.69 |

The first three add up to a volume coefficient of 61.1×10⁻⁶/K, and the shears are engineering strains. The tensor's principal values are −6.4, 19.4, 48.0×10⁻⁶/K. Zero-point motion alone swells the static cell by 0.82% in volume. The heat capacity at constant pressure adds T·V·α·C·α, which is 0.0547 k per atom at 300 K.

| T (K) | γ = αBV/Cv | α along a (10⁻⁶/K) | along b | along c | α volume | Volume over the static one (%) | Cp (J/(K mol of atoms)) |
| --- | --- | --- | --- | --- | --- | --- | --- |
| 30 | 1.114 | 7.24 | −3.93 | 9.60 | 12.41 | 0.829 | 3.848 |
| 40 | 1.153 | 10.05 | −3.74 | 13.04 | 18.94 | 0.845 | 5.673 |
| 50 | 1.148 | 12.30 | −3.31 | 15.77 | 24.41 | 0.866 | 7.357 |
| 75 | 1.101 | 16.51 | −1.88 | 20.48 | 34.85 | 0.941 | 10.959 |
| 100 | 1.063 | 19.49 | −0.43 | 23.39 | 42.21 | 1.038 | 13.786 |
| 125 | 1.034 | 21.64 | 0.85 | 25.28 | 47.52 | 1.150 | 15.987 |
| 150 | 1.011 | 23.18 | 1.91 | 26.55 | 51.38 | 1.274 | 17.705 |
| 200 | 0.980 | 25.10 | 3.49 | 28.06 | 56.38 | 1.545 | 20.120 |
| 250 | 0.960 | 26.18 | 4.52 | 28.87 | 59.28 | 1.835 | 21.662 |
| 300 | 0.948 | 26.82 | 5.20 | 29.34 | 61.07 | 2.136 | 22.691 |
| 350 | 0.939 | 27.24 | 5.66 | 29.65 | 62.25 | 2.444 | 23.413 |
| 400 | 0.933 | 27.52 | 5.99 | 29.85 | 63.05 | 2.758 | 23.944 |
| 450 | 0.929 | 27.71 | 6.23 | 29.99 | 63.62 | 3.075 | 24.351 |
| 500 | 0.926 | 27.85 | 6.40 | 30.09 | 64.03 | 3.394 | 24.676 |
| 600 | 0.922 | 28.04 | 6.64 | 30.22 | 64.59 | 4.037 | 25.171 |

Under 30 K the mesh is too coarse for the few modes that count. By 700 K the strain from warming has passed 1.7% in the mean or 3% in one direction, and a theory of first order gives no value.

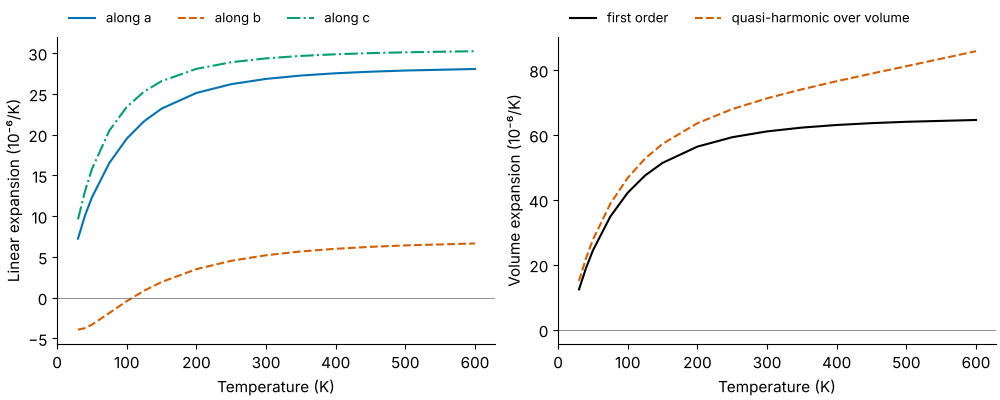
The coefficients of thermal expansion of S2, along the conventional cell's axes to first order (left) and of its volume (right). The first-order curves end before the strain from warming passes 1.7% in the mean or 3% in one direction. The quasi-harmonic curve ends where its least free energy leaves the volumes in the fit, or at 1,000 K.

#### The quasi-harmonic approximation over volume

At each of these volumes the cell's shape and the atoms were relaxed in the static potential, and the phonons were calculated again. Energies are in meV per atom, the static one being measured from the static minimum.

| Change (%) | Volume (Å³/atom) | Static energy | Static pressure (GPa) | Lowest mode (THz) | Mean (THz) | Phonons' free energy at 0 K | 300 K | 600 K | 900 K | In the fit |
| --- | --- | --- | --- | --- | --- | --- | --- | --- | --- | --- |
| −3.5 | 15.919 | 2.32 | 1.329 | 0.16 | 6.607 | 40.98 | −10.76 | −136.60 | −301.39 | yes |
| −2.0 | 16.167 | 0.74 | 0.732 | 0.15 | 6.534 | 40.54 | −11.90 | −138.75 | −304.59 | yes |
| −1.0 | 16.332 | 0.18 | 0.356 | 0.15 | 6.486 | 40.24 | −12.66 | −140.18 | −306.70 | yes |
| 0.0 | 16.496 | 0.00 | 0.000 | 0.15 | 6.438 | 39.94 | −13.46 | −141.70 | −308.96 | yes |
| 1.0 | 16.661 | 0.17 | −0.334 | 0.15 | 6.391 | 39.65 | −14.25 | −143.20 | −311.19 | yes |
| 2.0 | 16.826 | 0.68 | −0.647 | 0.15 | 6.347 | 39.37 | −14.98 | −144.57 | −313.22 | yes |
| 3.5 | 17.074 | 2.02 | −1.074 | 0.14 | 6.281 | 38.97 | −16.19 | −146.88 | −316.65 | yes |
| 5.0 | 17.321 | 3.97 | −1.448 | 0.13 | 6.222 | 38.60 | −17.25 | −148.91 | −319.68 | yes |
| 7.0 | 17.651 | 7.39 | −1.856 | 0.08i | 6.152 | 38.16 | −18.64 | −151.57 | −323.62 | no |
| 9.5 | 18.064 | 11.23 | −0.736 | 0.23i | 6.358 | 39.44 | −15.61 | −145.91 | −315.23 | no |

Modes that are imaginary or under 0.1 THz are left out of the sums, and take their entropy with them. So the fit uses the longest run of volumes round the static one in which a real lowest mode keeps a third of its frequency, the share that is left out changes by under 0.05%, the cell relaxed, and the results lie on smooth curves.

The static energy is fitted by a third-order Birch–Murnaghan curve, which gives the calculated pressures within 0.02 GPa, and the phonons' free energy by a parabola, which misses it at 300 K by at most 0.045 meV per atom. Their sum F is least at the equilibrium volume. There B = V·∂²F/∂V², α = (∂s/∂V)/B with s the entropy, and Cp = Cv + T·V·B·α².

| T (K) | Volume (Å³/atom) | B (GPa) | α volume (10⁻⁶/K) | The same to first order | Cp (J/(K mol of atoms)) |
| --- | --- | --- | --- | --- | --- |
| 0 | 16.6311 | 33.4 | 0.0 | 0.0 | 0.000 |
| 50 | 16.6405 | 33.2 | 27.7 | 24.4 | 7.429 |
| 75 | 16.6545 | 33.0 | 38.8 | 34.8 | 11.038 |
| 100 | 16.6724 | 32.8 | 46.8 | 42.2 | 13.867 |
| 125 | 16.6935 | 32.5 | 52.7 | 47.5 | 16.067 |
| 150 | 16.7162 | 32.2 | 57.2 | 51.4 | 17.782 |
| 200 | 16.7671 | 31.6 | 63.6 | 56.4 | 20.194 |
| 250 | 16.8225 | 31.0 | 67.9 | 59.3 | 21.736 |
| 300 | 16.8810 | 30.3 | 71.3 | 61.1 | 22.771 |
| 350 | 16.9427 | 29.7 | 74.0 | 62.2 | 23.505 |
| 400 | 17.0065 | 29.1 | 76.5 | 63.0 | 24.054 |
| 450 | 17.0728 | 28.4 | 78.9 | 63.6 | 24.487 |
| 500 | 17.1411 | 27.8 | 81.2 | 64.0 | 24.843 |
| 600 | 17.2848 | 26.4 | 85.8 | 64.6 | 25.425 |

By 700 K the least free energy has left the volumes in the fit, and no value is given.

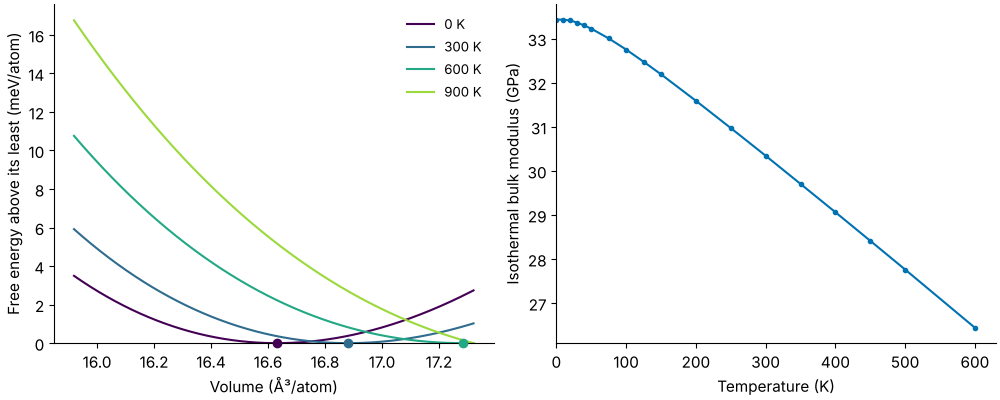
The fitted quasi-harmonic free energy of S2 against volume, each curve measured from its own lowest value, with a dot on each minimum that lies inside the range (left). The bulk modulus is the curvature at the minimum (right).

#### Error bars

The first-order calculation was repeated with a supercell of 224 atoms, a mesh of 8×6×2 and strains of ±1.0%. Its lowest mode is 0.19 THz. At 300 K the two runs give the following.

| Run | α along a (10⁻⁶/K) | along b | along c | α volume | γ = αBV/Cv | Static B (GPa) | Cp (J/(K mol of atoms)) | Entropy (J/(K mol of atoms)) |
| --- | --- | --- | --- | --- | --- | --- | --- | --- |
| Main | 26.82 | 5.20 | 29.34 | 61.07 | 0.95 | 34.73 | 22.69 | 32.32 |
| Repeated | 24.12 | 9.36 | 27.60 | 61.12 | 0.94 | 34.55 | 22.66 | 32.35 |

The fit over volume was repeated without an outer volume.

| Fit | B (GPa) | α volume (10⁻⁶/K) |
| --- | --- | --- |
| All volumes | 30.34 | 71.26 |
| Without the smallest | 30.66 | 70.43 |
| Without the largest | 29.99 | 73.89 |

The potential was tested against r²SCAN+rVV10 in a cell of 56 atoms of S2, at rest and with every atom moved at random by about 0.06 Å along each axis, one way and then the opposite way. The part of the forces that changes sign is harmonic, and the part that keeps its sign is anharmonic.

| Part | DFT's rms force (eV/Å) | The potential's over DFT's, by least squares | Rms miss |
| --- | --- | --- | --- |
| Harmonic | 0.7032 | 1.02 | 3% |
| Anharmonic | 0.2103 | 1.01 | 3% |

Scaling each set of constants to match DFT gives a further row. The expansion goes as the cubic constants over the square of the harmonic ones, γ as their plain ratio, B as the harmonic ones, and the entropy as −1.5R times their logarithm.

| Value | Source | Arithmetic | Change |
| --- | --- | --- | --- |
| Volume expansion, first order (10⁻⁶/K) | supercell, mesh and strain | 61.12 − 61.07 | 0.05 |
| Volume expansion, first order (10⁻⁶/K) | the two theories | 71.26 − 61.07 | 10.19 |
| Volume expansion, first order (10⁻⁶/K) | the overall force ratio to DFT | 61.07 × (1.02²/1.01 − 1) | 1.84 |
| Volume expansion, quasi-harmonic over volume (10⁻⁶/K) | the two theories | 61.07 − 71.26 | −10.19 |
| Volume expansion, quasi-harmonic over volume (10⁻⁶/K) | the fit's range | 73.89 − 71.26 | 2.63 |
| Volume expansion, quasi-harmonic over volume (10⁻⁶/K) | the overall force ratio to DFT | 71.26 × (1.02²/1.01 − 1) | 2.14 |
| Grüneisen parameter, αBV/Cv | supercell, mesh and strain | 0.94 − 0.95 | −0.01 |
| Grüneisen parameter, αBV/Cv | the two theories | 10.19 × 0.0155, which is BV/Cv in 10⁶ K | 0.16 |
| Grüneisen parameter, αBV/Cv | the overall force ratio to DFT | 0.95 × (1.02/1.01 − 1) | 0.01 |
| Cp (J/(K mol of atoms)) | supercell, mesh and strain | 22.66 − 22.69 | −0.03 |
| Cp (J/(K mol of atoms)) | the expansion's bar | 2 × 10.35/73.78 × 0.45, which is Cp − Cv; 73.78 is the sum of the principal expansions without their signs | 0.13 |
| Vibrational entropy (J/(K mol of atoms)) | supercell, mesh and strain | 32.35 − 32.32 | 0.03 |
| Vibrational entropy (J/(K mol of atoms)) | the overall force ratio to DFT | 1.5R × ln 1.02 | 0.25 |
| Static bulk modulus (GPa) | supercell, mesh and strain | 34.55 − 34.73 | −0.18 |
| Static bulk modulus (GPa) | the overall force ratio to DFT | 34.73 × (1/1.02 − 1) | −0.68 |
| Bulk modulus, quasi-harmonic over volume (GPa) | the fit's range | 29.99 − 30.34 | −0.35 |
| Bulk modulus, quasi-harmonic over volume (GPa) | the overall force ratio to DFT | 30.34 × (1/1.02 − 1) | −0.59 |

A value's bar is the root of the sum of the squares of its changes, and at least one in the last place that is printed.

### The polymorph's values

| At 300 K | Value | Error bar | The bar covers |
| --- | --- | --- | --- |
| Volume expansion, first order (10⁻⁶/K) | 61.1 | ±10.4 | supercell, mesh and strain; the two theories; the overall force ratio to DFT |
| Volume expansion, quasi-harmonic over volume (10⁻⁶/K) | 71.3 | ±10.7 | the two theories; the fit's range; the overall force ratio to DFT |
| Grüneisen parameter, αBV/Cv | 0.95 | ±0.16 | supercell, mesh and strain; the two theories; the overall force ratio to DFT |
| Cp (J/(K mol of atoms)) | 22.69 | ±0.13 | supercell, mesh and strain; the expansion's bar |
| Vibrational entropy (J/(K mol of atoms)) | 32.32 | ±0.25 | supercell, mesh and strain; the overall force ratio to DFT |
| Static bulk modulus (GPa) | 34.7 | ±0.7 | supercell, mesh and strain; the overall force ratio to DFT |
| Bulk modulus, quasi-harmonic over volume (GPa) | 30.3 | ±0.7 | the fit's range; the overall force ratio to DFT |
| Cp (J/(g K)) | 0.470 | ±0.003 | supercell, mesh and strain; the expansion's bar |
| Debye temperature of the hot limit, from the mean square frequency (K) | 483 | not calculated | nothing |

The linear expansion of S2 at 300 K, to first order and in 10⁻⁶/K, is:

| Run | Along a | Along b | Along c | Least principal value | Middle | Greatest |
| --- | --- | --- | --- | --- | --- | --- |
| Main | 26.8 | 5.2 | 29.3 | −6.4 | 19.4 | 48.0 |
| Repeated with other settings | 24.1 | 9.4 | 27.6 | −1.2 | 21.0 | 41.3 |

As a test, six supercells were drawn from the harmonic phonons' own distribution of displacements, with zero-point motion. This is the rms force that the harmonic constants miss in them, as a share of the whole, at the first of 100, 300 and 600 K where it passes 40%. A large share need not shift an element's mean frequency much.

| T (K) | All atoms of S2 | F | Cu | Zn | Cs |
| --- | --- | --- | --- | --- | --- |
| 600 | 49% | 50% | 47% | 45% | 56% |

No bar covers anharmonicity beyond the quasi-harmonic level or the functional's error. The test against DFT enters only as overall ratios of the forces in a fixed cell, and strains nothing, so the potential's error can be far over these bars, most of all in the bulk modulus. In S2 49% of the rms force at 600 K isn't harmonic, so its values at that temperature and above are rough. No separate long-range electric term is added to the phonons, so the splitting of longitudinal from transverse optical modes is missing at Γ and rough near it. Values above room temperature assume that the phase survives.

The route over volume fits a parabola to the phonons' free energy and entropy. On the same volumes, other polynomials give:

| T (K) | Fit | Volume expansion (10⁻⁶/K) | Bulk modulus (GPa) |
| --- | --- | --- | --- |
| 600 | Parabola, as above | 85.8 | 26.4 |
| 600 | Cubic | 69.6 | 31.3 |
| 600 | Quartic | 60.3 | 35.6 |

So these quasi-harmonic values hang on the fit's order, which no bar covers. The higher orders also follow the noise more, so they don't replace the parabola's.

## Powder patterns and thermal motion of polymorph S2

DFT here is VASP in r²SCAN+rVV10.

The phonons here are calculated in the learned interatomic potential that was used for the structure search.

A powder pattern is how a laboratory would recognise the phase. The lines' places follow from the cell by Bragg's law, λ = 2d sin θ, and their strengths from the structure factor F = Σ f·exp(−2π² g·U·g)·exp(2πi g·r), summed over the atoms. Here g is the reciprocal vector of length 1/d, r an atom's place, U its tensor of mean square displacements, and f its scattering strength. For X-rays f starts at the atomic number and falls with sin θ/λ, and for neutrons it's a fixed length, which doesn't grow with the atomic number. Both come from standard tables for neutral, natural atoms. The wavelength is set to λ = 1.5406 Å (copper Kα₁) throughout.

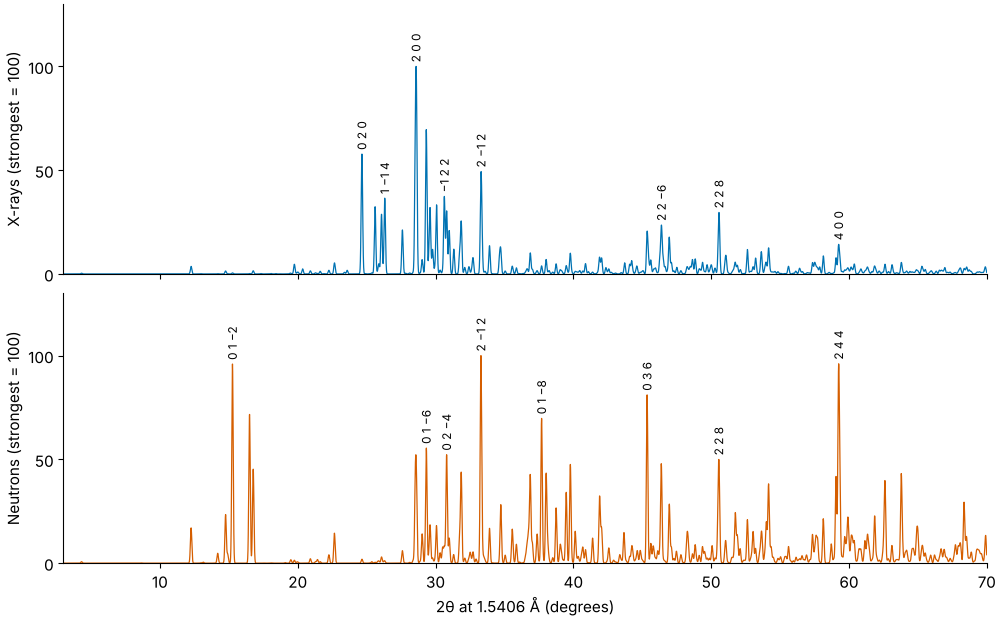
The calculated powder pattern of S2, for X-rays (top) and neutrons (bottom). Lines are given a full width of 0.12°, and some strong peaks are labelled, in the conventional cell of S2, by the reflection that adds the most at their top.

### Polymorph S2

DFT's static cell, in P-1, has a = 6.198, b = 7.217 and c = 20.288 Å, with α = 87.4°, β = 88.5° and γ = 86.1°. The thermal strain comes from the learned potential's phonons in twelve strained cells. To first order it is the elastic compliance times Σ E·γ/V, where E is a mode's energy with its zero-point part, γ its Grüneisen tensor and V the volume. At 300 K that gives 0.91%, 0.29% and 0.95% along a, b and c. The cell then has a = 6.254, b = 7.237 and c = 20.480 Å, with α = 87.9°, β = 88.8° and γ = 85.6°, which is 2.1% larger in volume. The fractional coordinates are left as DFT's.

#### Thermal motion

An atom of mass m has U = Σ E·e·e*/(m·ω²), averaged over the mesh's wave vectors and summed over the branches, where E is a mode's energy with its zero-point part and e the atom's part of its eigenvector. These come from the learned potential's harmonic phonons, on a mesh of 10×8×4. A finite mesh misses a little of the longest waves' motion. At 300 K the distinct sites have the following, in Å², with B = 8π²U for the mean.

| Element and Wyckoff letter | x | y | z | Least U | Middle | Greatest | Mean U | B |
| --- | --- | --- | --- | --- | --- | --- | --- | --- |
| F i | 0.2166 | 0.9566 | 0.9273 | 0.0139 | 0.0176 | 0.0294 | 0.0203 | 1.60 |
| F i | 0.3720 | 0.3346 | 0.9586 | 0.0136 | 0.0233 | 0.0454 | 0.0274 | 2.17 |
| F i | 0.1702 | 0.5056 | 0.8486 | 0.0115 | 0.0259 | 0.0435 | 0.0270 | 2.13 |
| F i | 0.9699 | 0.1612 | 0.8281 | 0.0106 | 0.0175 | 0.0266 | 0.0182 | 1.44 |
| F i | 0.5595 | 0.8314 | 0.1698 | 0.0108 | 0.0164 | 0.0280 | 0.0184 | 1.45 |
| F i | 0.2687 | 0.1303 | 0.2085 | 0.0123 | 0.0160 | 0.0187 | 0.0157 | 1.24 |
| F i | 0.9280 | 0.2941 | 0.9506 | 0.0131 | 0.0245 | 0.0801 | 0.0392 | 3.10 |
| F i | 0.7647 | 0.1535 | 0.2151 | 0.0124 | 0.0167 | 0.0177 | 0.0156 | 1.23 |
| F i | 0.2692 | 0.9340 | 0.4302 | 0.0123 | 0.0176 | 0.0269 | 0.0189 | 1.49 |
| F i | 0.4685 | 0.2856 | 0.4579 | 0.0104 | 0.0241 | 0.0464 | 0.0270 | 2.13 |
| F i | 0.2410 | 0.4817 | 0.3543 | 0.0106 | 0.0269 | 0.0457 | 0.0277 | 2.19 |
| F i | 0.0293 | 0.1409 | 0.3311 | 0.0103 | 0.0169 | 0.0253 | 0.0175 | 1.38 |
| F i | 0.5016 | 0.8521 | 0.6708 | 0.0108 | 0.0159 | 0.0274 | 0.0180 | 1.42 |
| F i | 0.2125 | 0.1529 | 0.7066 | 0.0121 | 0.0159 | 0.0191 | 0.0157 | 1.24 |
| F i | 0.0116 | 0.2877 | 0.4547 | 0.0106 | 0.0228 | 0.0494 | 0.0276 | 2.18 |
| F i | 0.7055 | 0.1776 | 0.7120 | 0.0124 | 0.0166 | 0.0178 | 0.0156 | 1.23 |
| Cu i | 0.2107 | 0.5349 | 0.9951 | 0.0121 | 0.0318 | 0.0374 | 0.0271 | 2.14 |
| Cu i | 0.1984 | 0.7321 | 0.8866 | 0.0125 | 0.0182 | 0.0215 | 0.0174 | 1.37 |
| Cu g | 0.0000 | 0.5000 | 0.5000 | 0.0099 | 0.0277 | 0.0369 | 0.0248 | 1.96 |
| Cu h | 0.5000 | 0.5000 | 0.5000 | 0.0099 | 0.0267 | 0.0369 | 0.0245 | 1.93 |
| Cu i | 0.2607 | 0.7023 | 0.3953 | 0.0112 | 0.0198 | 0.0222 | 0.0177 | 1.40 |
| Zn i | 0.4718 | 0.0132 | 0.7498 | 0.0094 | 0.0112 | 0.0135 | 0.0114 | 0.90 |
| Zn i | 0.9698 | 0.0126 | 0.7480 | 0.0093 | 0.0113 | 0.0143 | 0.0116 | 0.92 |
| Zn i | 0.8103 | 0.7662 | 0.1128 | 0.0089 | 0.0146 | 0.0161 | 0.0132 | 1.04 |
| Zn i | 0.7443 | 0.7902 | 0.6114 | 0.0081 | 0.0137 | 0.0156 | 0.0125 | 0.99 |
| Cs i | 0.2868 | 0.0423 | 0.0687 | 0.0147 | 0.0180 | 0.0252 | 0.0193 | 1.53 |
| Cs i | 0.6916 | 0.4856 | 0.8128 | 0.0129 | 0.0266 | 0.0513 | 0.0303 | 2.39 |
| Cs i | 0.2376 | 0.0503 | 0.5678 | 0.0144 | 0.0169 | 0.0192 | 0.0168 | 1.33 |
| Cs i | 0.7556 | 0.4644 | 0.3136 | 0.0127 | 0.0267 | 0.0553 | 0.0316 | 2.50 |

| T (K) | Mean U of F | Mean U of Cu | Mean U of Zn | Mean U of Cs |
| --- | --- | --- | --- | --- |
| 0 | 0.0048 | 0.0030 | 0.0019 | 0.0024 |
| 100 | 0.0088 | 0.0078 | 0.0045 | 0.0084 |
| 200 | 0.0151 | 0.0146 | 0.0083 | 0.0164 |
| 300 | 0.0219 | 0.0217 | 0.0122 | 0.0245 |
| 400 | 0.0288 | 0.0288 | 0.0161 | 0.0326 |
| 600 | 0.0427 | 0.0431 | 0.0240 | 0.0489 |
| 900 | 0.0638 | 0.0646 | 0.0359 | 0.0732 |

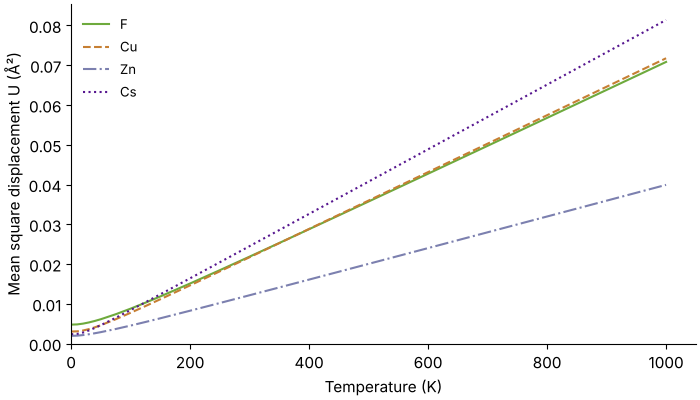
The harmonic mean square displacement along one direction in S2, averaged over directions and over each element's atoms. What remains at 0 K is zero-point motion.

#### The strongest X-ray line, worked through

For 0 1 6, d = 3.1258 Å, so 2θ = 28.53° and sin θ/λ = 0.1600 per Å. Each element's sum is over its atoms in the calculated cell of 56, and holds their phases and thermal factors.

| Element | f (electrons) | Sum, real part | Imaginary part |
| --- | --- | --- | --- |
| F | 7.40 | −0.871 | 0.000 |
| Cu | 25.00 | −0.317 | 0.000 |
| Zn | 25.74 | −7.645 | 0.000 |
| Cs | 46.62 | −5.958 | 0.000 |

Adding f times each sum gives |F| = 488.9 electrons. The line's strength is |F|² times the number of equivalent reflections, 2, times the Lorentz and polarisation factor (1 + cos²2θ)/(sin²θ·cos θ) = 30.1. Neutrons have the same form without the factor 1 + cos²2θ.

#### Lines

From 2θ = 3.1° to 70°, 417 distinct reflections reach 1% of the strongest for X-rays or for neutrons. These are the 150 strongest. Reflections that overlap are listed apart.

| h k l | d (Å) | 2θ (°) | Equivalents | X-ray F (electrons) | X-ray strength (strongest = 100) | Neutron F (fm) | Neutron strength (strongest = 100) |
| --- | --- | --- | --- | --- | --- | --- | --- |
| 0 1 0 | 7.2115 | 12.26 | 2 | 50.5 | 6.1 | 24.9 | 17.7 |
| 0 1 2 | 5.9944 | 14.77 | 2 | 33.4 | 1.8 | 31.9 | 20.1 |
| 0 1 −2 | 5.7994 | 15.27 | 2 | 23.6 | 0.9 | 73.5 | 100.0 |
| 1 0 2 | 5.3673 | 16.50 | 2 | 16.4 | 0.4 | 68.6 | 74.7 |
| 1 0 −2 | 5.2820 | 16.77 | 2 | 45.0 | 2.6 | 55.4 | 47.2 |
| 1 1 2 | 4.4900 | 19.76 | 2 | 93.0 | 7.8 | 11.4 | 1.5 |
| 1 0 −4 | 3.9203 | 22.66 | 2 | 109.9 | 8.2 | 41.9 | 15.0 |
| 1 1 4 | 3.6098 | 24.64 | 2 | 285.5 | 46.5 | 9.3 | 0.6 |
| 0 2 0 | 3.6058 | 24.67 | 2 | 307.2 | 53.7 | 13.9 | 1.4 |
| 1 1 −4 | 3.4750 | 25.61 | 2 | 320.6 | 54.1 | 8.2 | 0.5 |
| 0 2 2 | 3.4388 | 25.89 | 2 | 123.2 | 7.8 | 11.9 | 0.9 |
| −1 1 4 | 3.4144 | 26.08 | 2 | 295.2 | 44.1 | 20.2 | 2.7 |
| 1 −1 4 | 3.3840 | 26.31 | 2 | 349.6 | 60.7 | 12.6 | 1.0 |
| 1 2 0 | 3.2298 | 27.60 | 2 | 279.5 | 35.1 | 32.6 | 6.2 |
| 0 1 6 | 3.1258 | 28.53 | 2 | 488.9 | 100.0 | 83.1 | 38.0 |
| 2 0 0 | 3.1174 | 28.61 | 2 | 408.0 | 69.2 | 71.0 | 27.6 |
| 1 2 2 | 3.1167 | 28.62 | 2 | 375.0 | 58.5 | 39.5 | 8.5 |
| 2 0 −1 | 3.0736 | 29.03 | 2 | 169.2 | 11.5 | 52.5 | 14.7 |
| 1 2 −2 | 3.0445 | 29.31 | 2 | 315.5 | 39.3 | 40.9 | 8.7 |
| 0 1 −6 | 3.0421 | 29.34 | 2 | 449.4 | 79.6 | 97.7 | 49.9 |
| 1 −2 0 | 3.0232 | 29.52 | 2 | 167.6 | 10.9 | 23.6 | 2.9 |
| 1 0 6 | 3.0151 | 29.60 | 2 | 359.8 | 50.1 | 59.9 | 18.4 |
| 0 2 4 | 2.9972 | 29.79 | 2 | 222.3 | 18.9 | 18.8 | 1.8 |
| 1 0 −6 | 2.9696 | 30.07 | 2 | 342.6 | 43.9 | 60.6 | 18.3 |
| 2 0 −2 | 2.9672 | 30.09 | 2 | 183.1 | 12.5 | 10.1 | 0.5 |
| 2 1 0 | 2.9443 | 30.33 | 2 | 92.0 | 3.1 | 32.6 | 5.2 |
| 2 1 1 | 2.9273 | 30.51 | 2 | 67.1 | 1.6 | 39.6 | 7.6 |
| −1 2 2 | 2.9157 | 30.64 | 2 | 415.6 | 62.1 | 40.9 | 8.1 |
| 2 1 −1 | 2.9015 | 30.79 | 2 | 180.2 | 11.5 | 66.2 | 20.9 |
| 0 2 −4 | 2.8997 | 30.81 | 2 | 333.9 | 39.6 | 85.1 | 34.4 |
| 1 −2 2 | 2.8831 | 30.99 | 2 | 315.4 | 34.9 | 51.6 | 12.5 |
| 2 1 2 | 2.8534 | 31.32 | 2 | 225.2 | 17.4 | 18.6 | 1.6 |
| 2 0 −3 | 2.8162 | 31.75 | 2 | 222.8 | 16.5 | 53.0 | 12.6 |
| 2 1 −2 | 2.8062 | 31.86 | 2 | 353.8 | 41.3 | 100.0 | 44.7 |
| 1 1 −6 | 2.7515 | 32.52 | 2 | 28.8 | 0.3 | 34.6 | 5.1 |
| 2 1 3 | 2.7346 | 32.72 | 2 | 200.3 | 12.5 | 36.0 | 5.5 |
| 2 −1 2 | 2.6892 | 33.29 | 2 | 453.8 | 61.8 | 155.8 | 100.0 |
| −2 1 2 | 2.6857 | 33.33 | 2 | 221.7 | 14.7 | 1.1 | 0.0 |
| 2 0 4 | 2.6837 | 33.36 | 2 | 238.1 | 16.9 | 48.1 | 9.5 |
| 2 0 −4 | 2.6410 | 33.92 | 2 | 280.7 | 22.7 | 66.3 | 17.5 |
| 2 1 4 | 2.5872 | 34.64 | 2 | 213.1 | 12.5 | 4.6 | 0.1 |
| 2 −1 3 | 2.5809 | 34.73 | 2 | 249.8 | 17.1 | 85.9 | 28.1 |
| 0 2 6 | 2.5223 | 35.56 | 2 | 150.2 | 5.9 | 66.4 | 16.1 |
| 2 0 5 | 2.5017 | 35.87 | 2 | 138.7 | 4.9 | 51.4 | 9.5 |
| −2 1 4 | 2.4436 | 36.75 | 2 | 3.0 | 0.0 | 58.3 | 11.7 |
| 0 1 8 | 2.4378 | 36.84 | 2 | 78.5 | 1.5 | 49.2 | 8.3 |
| 0 2 −6 | 2.4354 | 36.88 | 2 | 256.0 | 15.7 | 104.3 | 37.2 |
| 2 1 5 | 2.4264 | 37.02 | 2 | 104.1 | 2.6 | 50.5 | 8.6 |
| 0 3 0 | 2.4038 | 37.38 | 2 | 94.1 | 2.1 | 63.1 | 13.3 |
| 0 1 −8 | 2.3845 | 37.69 | 2 | 167.3 | 6.4 | 148.7 | 72.5 |
| 2 2 −2 | 2.3646 | 38.02 | 2 | 227.3 | 11.6 | 116.7 | 44.0 |
| 0 3 2 | 2.3586 | 38.12 | 2 | 39.8 | 0.4 | 49.9 | 8.0 |
| 0 3 −2 | 2.3220 | 38.75 | 2 | 187.6 | 7.6 | 93.0 | 27.0 |
| 2 −1 5 | 2.3054 | 39.04 | 2 | 122.6 | 3.2 | 47.1 | 6.8 |
| 2 0 −6 | 2.2806 | 39.48 | 2 | 120.1 | 3.0 | 91.2 | 25.1 |
| 2 2 −3 | 2.2803 | 39.49 | 2 | 132.8 | 3.6 | 58.7 | 10.4 |
| 2 1 6 | 2.2641 | 39.78 | 2 | 261.7 | 13.9 | 128.7 | 49.3 |
| 2 2 4 | 2.2450 | 40.13 | 2 | 98.5 | 1.9 | 73.4 | 15.8 |
| 2 −2 2 | 2.2157 | 40.69 | 2 | 108.6 | 2.3 | 51.0 | 7.4 |
| 0 3 4 | 2.2056 | 40.88 | 2 | 208.4 | 8.3 | 48.8 | 6.8 |
| 2 2 −4 | 2.1794 | 41.40 | 2 | 82.8 | 1.3 | 66.9 | 12.4 |
| −2 1 6 | 2.1546 | 41.90 | 2 | 262.9 | 12.5 | 103.5 | 29.0 |
| 2 0 7 | 2.1518 | 41.95 | 2 | 77.3 | 1.1 | 44.4 | 5.3 |
| 0 3 −4 | 2.1468 | 42.05 | 2 | 250.1 | 11.2 | 71.3 | 13.7 |
| 0 2 8 | 2.1217 | 42.58 | 2 | 139.5 | 3.4 | 51.3 | 6.9 |
| 2 −2 4 | 2.0712 | 43.67 | 2 | 27.1 | 0.1 | 73.5 | 13.6 |
| 1 3 −4 | 2.0687 | 43.72 | 2 | 205.6 | 7.0 | 13.4 | 0.5 |
| 0 2 −8 | 2.0525 | 44.09 | 2 | 217.8 | 7.7 | 36.5 | 3.3 |
| 1 2 8 | 2.0462 | 44.23 | 2 | 231.7 | 8.6 | 50.6 | 6.3 |
| 2 −1 7 | 2.0191 | 44.85 | 2 | 90.4 | 1.3 | 51.0 | 6.3 |
| 0 3 6 | 1.9981 | 45.35 | 2 | 456.6 | 31.6 | 187.8 | 83.3 |
| 2 0 8 | 1.9951 | 45.42 | 2 | 186.0 | 5.2 | 1.8 | 0.0 |
| 1 −3 4 | 1.9931 | 45.47 | 2 | 213.7 | 6.9 | 1.8 | 0.0 |
| 0 1 10 | 1.9870 | 45.62 | 2 | 266.3 | 10.6 | 64.6 | 9.7 |
| 2 −2 5 | 1.9803 | 45.78 | 2 | 85.9 | 1.1 | 54.0 | 6.8 |
| 1 2 −8 | 1.9665 | 46.12 | 2 | 64.4 | 0.6 | 50.7 | 5.9 |
| 2 0 −8 | 1.9602 | 46.28 | 2 | 246.2 | 8.8 | 24.2 | 1.3 |
| 2 3 2 | 1.9566 | 46.37 | 2 | 194.2 | 5.4 | 51.0 | 5.9 |
| 2 2 −6 | 1.9561 | 46.38 | 2 | 371.6 | 19.9 | 128.2 | 37.3 |
| 1 0 10 | 1.9547 | 46.42 | 2 | 326.3 | 15.3 | 50.9 | 5.9 |
| 0 1 −10 | 1.9507 | 46.52 | 2 | 264.1 | 10.0 | 0.7 | 0.0 |
| 1 3 6 | 1.9450 | 46.66 | 2 | 199.4 | 5.6 | 18.3 | 0.8 |
| 1 0 −10 | 1.9339 | 46.94 | 2 | 310.8 | 13.5 | 54.7 | 6.6 |
| 0 3 −6 | 1.9331 | 46.97 | 2 | 329.2 | 15.2 | 87.6 | 17.1 |
| 1 −2 8 | 1.9331 | 46.97 | 2 | 102.3 | 1.5 | 53.2 | 6.3 |
| 2 3 −2 | 1.9275 | 47.11 | 2 | 246.8 | 8.5 | 59.0 | 7.7 |
| 3 0 −4 | 1.9134 | 47.48 | 2 | 75.3 | 0.8 | 51.9 | 5.9 |
| 2 −2 6 | 1.8843 | 48.26 | 2 | 165.5 | 3.6 | 70.5 | 10.6 |
| −2 1 8 | 1.8816 | 48.33 | 2 | 135.1 | 2.4 | 62.4 | 8.3 |
| 2 3 4 | 1.8703 | 48.64 | 2 | 293.0 | 11.1 | 46.8 | 4.6 |
| 3 2 0 | 1.8630 | 48.85 | 2 | 240.1 | 7.4 | 16.0 | 0.5 |
| 2 2 −7 | 1.8446 | 49.37 | 2 | 171.3 | 3.7 | 57.6 | 6.8 |
| 3 2 2 | 1.8441 | 49.38 | 2 | 201.5 | 5.1 | 23.1 | 1.1 |
| 3 −1 4 | 1.8330 | 49.70 | 2 | 215.4 | 5.7 | 6.8 | 0.1 |
| 2 3 −4 | 1.8202 | 50.07 | 2 | 65.2 | 0.5 | 62.3 | 7.8 |
| 0 2 10 | 1.8071 | 50.46 | 2 | 6.7 | 0.0 | 55.2 | 6.0 |
| 2 2 8 | 1.8049 | 50.53 | 2 | 428.7 | 21.8 | 122.9 | 29.7 |
| 2 −3 2 | 1.8032 | 50.58 | 2 | 315.0 | 11.7 | 73.2 | 10.5 |
| 0 4 0 | 1.8029 | 50.59 | 2 | 387.5 | 17.7 | 76.3 | 11.4 |
| −2 2 7 | 1.8028 | 50.59 | 2 | 219.0 | 5.7 | 64.4 | 8.1 |
| 3 0 6 | 1.7891 | 51.00 | 2 | 234.4 | 6.4 | 48.3 | 4.5 |
| 2 −2 7 | 1.7872 | 51.06 | 2 | 205.4 | 4.9 | 64.8 | 8.1 |
| 0 4 2 | 1.7863 | 51.09 | 2 | 260.2 | 7.8 | 16.2 | 0.5 |
| 0 4 −2 | 1.7650 | 51.75 | 2 | 258.3 | 7.5 | 110.3 | 23.0 |
| 3 0 −6 | 1.7607 | 51.89 | 2 | 215.4 | 5.2 | 56.7 | 6.1 |
| 1 4 2 | 1.7541 | 52.10 | 2 | 19.2 | 0.0 | 57.8 | 6.3 |
| −2 3 4 | 1.7380 | 52.62 | 2 | 197.2 | 4.2 | 63.7 | 7.5 |
| 2 2 −8 | 1.7375 | 52.63 | 2 | 340.4 | 12.5 | 88.3 | 14.3 |
| 2 0 10 | 1.7250 | 53.04 | 2 | 230.5 | 5.6 | 92.0 | 15.4 |
| −3 2 2 | 1.7198 | 53.22 | 2 | 308.5 | 10.0 | 55.7 | 5.6 |
| −2 2 8 | 1.7072 | 53.64 | 2 | 371.4 | 14.3 | 71.3 | 9.1 |
| 2 1 10 | 1.7056 | 53.70 | 2 | 44.4 | 0.2 | 61.6 | 6.7 |
| 2 0 −10 | 1.6967 | 54.00 | 2 | 209.4 | 4.5 | 98.4 | 17.1 |
| 2 −2 8 | 1.6920 | 54.16 | 2 | 432.3 | 18.9 | 130.9 | 30.1 |
| 1 4 4 | 1.6920 | 54.16 | 2 | 54.0 | 0.3 | 55.6 | 5.4 |
| −2 3 5 | 1.6863 | 54.36 | 2 | 100.4 | 1.0 | 59.7 | 6.2 |
| 1 4 −4 | 1.6512 | 55.62 | 2 | 191.6 | 3.5 | 61.7 | 6.4 |
| 2 4 2 | 1.6052 | 57.35 | 2 | 264.5 | 6.2 | 75.4 | 9.1 |
| 3 0 −8 | 1.5989 | 57.60 | 2 | 185.2 | 3.0 | 72.4 | 8.4 |
| 1 4 6 | 1.5958 | 57.73 | 2 | 214.6 | 4.0 | 75.5 | 9.0 |
| 0 3 10 | 1.5859 | 58.12 | 2 | 223.4 | 4.3 | 79.7 | 10.0 |
| 2 4 −2 | 1.5852 | 58.15 | 2 | 336.2 | 9.7 | 80.3 | 10.1 |
| 0 4 −6 | 1.5712 | 58.71 | 2 | 54.4 | 0.2 | 78.5 | 9.5 |
| 0 2 12 | 1.5629 | 59.06 | 2 | 393.3 | 12.9 | 168.1 | 43.3 |
| 4 0 0 | 1.5587 | 59.23 | 2 | 403.6 | 13.5 | 160.1 | 39.1 |
| 2 4 4 | 1.5583 | 59.25 | 2 | 305.5 | 7.7 | 184.1 | 51.7 |
| 4 0 1 | 1.5563 | 59.33 | 2 | 366.8 | 11.1 | 161.8 | 39.8 |
| 4 1 0 | 1.5481 | 59.68 | 2 | 101.1 | 0.8 | 68.6 | 7.1 |
| 4 0 2 | 1.5451 | 59.81 | 2 | 124.6 | 1.3 | 62.7 | 5.9 |
| 2 2 −10 | 1.5426 | 59.92 | 2 | 231.3 | 4.3 | 116.6 | 20.4 |
| 4 1 −1 | 1.5407 | 60.00 | 2 | 68.5 | 0.4 | 64.5 | 6.2 |
| −1 4 6 | 1.5372 | 60.15 | 2 | 209.9 | 3.5 | 77.1 | 8.9 |
| 2 3 −8 | 1.5350 | 60.24 | 2 | 143.6 | 1.6 | 74.8 | 8.3 |
| 0 3 −10 | 1.5319 | 60.38 | 2 | 262.7 | 5.5 | 77.8 | 9.0 |
| 2 −2 10 | 1.5144 | 61.15 | 2 | 114.5 | 1.0 | 82.9 | 10.0 |
| −2 4 1 | 1.5098 | 61.36 | 2 | 219.3 | 3.7 | 74.8 | 8.1 |
| 2 0 12 | 1.5075 | 61.46 | 2 | 135.3 | 1.4 | 70.2 | 7.1 |
| 0 4 8 | 1.4986 | 61.86 | 2 | 170.2 | 2.2 | 91.8 | 12.0 |
| −1 2 12 | 1.4986 | 61.86 | 2 | 159.4 | 1.9 | 77.5 | 8.6 |
| 2 0 −12 | 1.4848 | 62.50 | 2 | 58.0 | 0.2 | 59.3 | 5.0 |
| 1 2 −12 | 1.4832 | 62.58 | 2 | 94.5 | 0.7 | 62.2 | 5.4 |
| 2 4 6 | 1.4831 | 62.58 | 2 | 72.1 | 0.4 | 77.4 | 8.4 |
| −2 4 3 | 1.4823 | 62.62 | 2 | 182.4 | 2.4 | 119.0 | 19.9 |
| −2 4 4 | 1.4579 | 63.79 | 2 | 336.0 | 7.9 | 177.6 | 43.1 |
| 0 5 2 | 1.4352 | 64.92 | 2 | 100.6 | 0.7 | 86.3 | 9.9 |
| 2 −2 11 | 1.4336 | 65.00 | 2 | 147.7 | 1.5 | 97.7 | 12.7 |
| 0 4 10 | 1.3769 | 68.03 | 2 | 205.8 | 2.6 | 65.5 | 5.4 |
| 0 2 14 | 1.3714 | 68.34 | 2 | 228.6 | 3.2 | 148.3 | 27.3 |
| −4 1 6 | 1.3681 | 68.53 | 2 | 240.2 | 3.5 | 72.8 | 6.5 |
| 2 5 2 | 1.3442 | 69.92 | 2 | 142.7 | 1.2 | 83.1 | 8.3 |

### Limits

As a test, six supercells were drawn from the harmonic phonons' own distribution of displacements, with zero-point motion. This is the rms force that the harmonic constants miss in them, as a share of the whole, at the first of 100, 300 and 600 K where it passes 40%. A large share need not shift an element's mean frequency much.

| T (K) | All atoms of S2 | F | Cu | Zn | Cs |
| --- | --- | --- | --- | --- | --- |
| 600 | 49% | 50% | 47% | 45% | 56% |

Texture, absorption, anomalous scattering and diffuse scattering are left out. In S2 49% of the rms force at 600 K isn't harmonic, so its values at that temperature and above are rough. No separate long-range electric term is added to the phonons, so the splitting of longitudinal from transverse optical modes is missing at Γ and rough near it.

## Local structure and the atoms' vibrations of polymorph S2

The phonons here are calculated in the learned interatomic potential that was used for the structure search.

Total scattering and X-ray absorption fine structure see distances between atoms, blurred by vibration. Neighbours tend to move together, so the blur is less than their separate motions would give. For two atoms joined by the unit vector d, the mean square relative displacement is σ² = d·U₁·d + d·U₂·d − 2⟨(d·u₁)(d·u₂)⟩, where U is an atom's own mean square displacement and the last term is summed over all the phonons with their phases.

### Polymorph S2

The phonons are the learned potential's, from a supercell of 448 atoms and a mesh of 10×8×4 wave vectors. Distances are those of its static structure, with no thermal expansion.

#### Near contacts

Each row is a set of contacts that symmetry makes equal, in the first shell of its two elements. Two elements are listed if their shortest distance is within 1.25 times the larger of their nearest-neighbour distances. A shell ends at the widest gap in their distances that begins within 1.35 times the shortest. σ² is in Å². The last column is the share of the two atoms' separate motion at 300 K that their moving together removes.

| Pair | Length (Å) | In the primitive cell | σ² at 20 K | σ² at 100 K | σ² at 200 K | σ² at 300 K | σ² at 450 K | σ² at 600 K | Correlation |
| --- | --- | --- | --- | --- | --- | --- | --- | --- | --- |
| Cu–F | 1.809 | 2 | 0.0021 | 0.0021 | 0.0023 | 0.0025 | 0.0031 | 0.0039 | 89% |
| Cu–F | 1.813 | 2 | 0.0021 | 0.0022 | 0.0023 | 0.0026 | 0.0032 | 0.0040 | 88% |
| Cu–F | 1.834 | 2 | 0.0023 | 0.0023 | 0.0026 | 0.0030 | 0.0038 | 0.0047 | 91% |
| Cu–F | 1.850 | 2 | 0.0024 | 0.0024 | 0.0027 | 0.0031 | 0.0040 | 0.0051 | 87% |
| Cu–F | 1.852 | 2 | 0.0024 | 0.0025 | 0.0027 | 0.0032 | 0.0041 | 0.0051 | 91% |
| Cu–F | 1.852 | 2 | 0.0024 | 0.0024 | 0.0027 | 0.0031 | 0.0040 | 0.0050 | 87% |
| Cu–F | 1.859 | 2 | 0.0025 | 0.0025 | 0.0028 | 0.0033 | 0.0043 | 0.0054 | 87% |
| Cu–F | 1.862 | 2 | 0.0025 | 0.0025 | 0.0028 | 0.0033 | 0.0043 | 0.0054 | 88% |
| Cu–F | 2.244 | 2 | 0.0052 | 0.0065 | 0.0098 | 0.0137 | 0.0197 | 0.0260 | 58% |
| Cu–F | 2.272 | 2 | 0.0055 | 0.0072 | 0.0111 | 0.0156 | 0.0226 | 0.0298 | 55% |
| Zn–F | 1.945 | 2 | 0.0028 | 0.0029 | 0.0033 | 0.0040 | 0.0053 | 0.0068 | 84% |
| Zn–F | 1.947 | 2 | 0.0028 | 0.0029 | 0.0034 | 0.0041 | 0.0055 | 0.0070 | 84% |
| Zn–F | 1.952 | 2 | 0.0028 | 0.0029 | 0.0034 | 0.0041 | 0.0055 | 0.0070 | 83% |
| Zn–F | 1.957 | 2 | 0.0029 | 0.0030 | 0.0035 | 0.0042 | 0.0057 | 0.0072 | 84% |
| Zn–F | 1.989 | 2 | 0.0031 | 0.0032 | 0.0040 | 0.0050 | 0.0068 | 0.0087 | 76% |
| Zn–F | 1.990 | 2 | 0.0031 | 0.0033 | 0.0040 | 0.0050 | 0.0068 | 0.0087 | 75% |
| Zn–F | 2.018 | 2 | 0.0034 | 0.0036 | 0.0045 | 0.0058 | 0.0080 | 0.0103 | 72% |
| Zn–F | 2.024 | 2 | 0.0035 | 0.0037 | 0.0046 | 0.0060 | 0.0082 | 0.0106 | 72% |
| Zn–F | 2.035 | 2 | 0.0037 | 0.0040 | 0.0050 | 0.0066 | 0.0091 | 0.0118 | 74% |
| Zn–F | 2.039 | 2 | 0.0038 | 0.0040 | 0.0051 | 0.0067 | 0.0093 | 0.0121 | 73% |
| Zn–F | 2.042 | 2 | 0.0039 | 0.0041 | 0.0053 | 0.0069 | 0.0096 | 0.0125 | 76% |
| Zn–F | 2.042 | 2 | 0.0038 | 0.0041 | 0.0052 | 0.0068 | 0.0095 | 0.0123 | 72% |
| Zn–F | 2.043 | 2 | 0.0038 | 0.0041 | 0.0052 | 0.0068 | 0.0095 | 0.0124 | 72% |
| Zn–F | 2.045 | 2 | 0.0039 | 0.0042 | 0.0054 | 0.0070 | 0.0098 | 0.0127 | 76% |
| Zn–F | 2.046 | 2 | 0.0039 | 0.0043 | 0.0056 | 0.0074 | 0.0103 | 0.0134 | 75% |
| Zn–F | 2.054 | 2 | 0.0036 | 0.0039 | 0.0051 | 0.0066 | 0.0092 | 0.0120 | 75% |
| Zn–F | 2.063 | 2 | 0.0037 | 0.0041 | 0.0055 | 0.0072 | 0.0101 | 0.0132 | 72% |
| Zn–F | 2.063 | 2 | 0.0038 | 0.0042 | 0.0055 | 0.0073 | 0.0103 | 0.0134 | 72% |
| Zn–F | 2.065 | 2 | 0.0037 | 0.0041 | 0.0054 | 0.0071 | 0.0100 | 0.0130 | 74% |
| Zn–F | 2.071 | 2 | 0.0043 | 0.0046 | 0.0062 | 0.0082 | 0.0116 | 0.0151 | 73% |
| Zn–F | 2.075 | 2 | 0.0043 | 0.0047 | 0.0062 | 0.0083 | 0.0118 | 0.0153 | 72% |
| Zn–F | 2.099 | 2 | 0.0040 | 0.0050 | 0.0073 | 0.0100 | 0.0143 | 0.0188 | 66% |
| Zn–F | 2.100 | 2 | 0.0042 | 0.0048 | 0.0066 | 0.0089 | 0.0127 | 0.0166 | 69% |
| Zn–F | 2.109 | 2 | 0.0044 | 0.0050 | 0.0070 | 0.0095 | 0.0136 | 0.0177 | 69% |
| Cs–F | 2.811 | 2 | 0.0048 | 0.0059 | 0.0090 | 0.0125 | 0.0181 | 0.0238 | 67% |
| Cs–F | 2.821 | 2 | 0.0049 | 0.0061 | 0.0092 | 0.0128 | 0.0186 | 0.0245 | 67% |
| Cs–F | 2.822 | 2 | 0.0044 | 0.0055 | 0.0083 | 0.0115 | 0.0167 | 0.0219 | 57% |
| Cs–F | 2.833 | 2 | 0.0044 | 0.0056 | 0.0085 | 0.0118 | 0.0171 | 0.0224 | 56% |
| Cs–F | 2.877 | 2 | 0.0052 | 0.0069 | 0.0109 | 0.0154 | 0.0225 | 0.0297 | 60% |
| Cs–F | 2.877 | 2 | 0.0052 | 0.0069 | 0.0109 | 0.0155 | 0.0225 | 0.0297 | 59% |
| Cs–F | 2.885 | 2 | 0.0054 | 0.0071 | 0.0113 | 0.0160 | 0.0233 | 0.0307 | 63% |
| Cs–F | 2.953 | 2 | 0.0058 | 0.0081 | 0.0130 | 0.0186 | 0.0272 | 0.0360 | 46% |
| Cs–F | 2.964 | 2 | 0.0053 | 0.0078 | 0.0129 | 0.0184 | 0.0270 | 0.0357 | 54% |
| Cs–F | 2.970 | 2 | 0.0064 | 0.0092 | 0.0153 | 0.0220 | 0.0323 | 0.0428 | 54% |
| Cs–F | 2.974 | 2 | 0.0064 | 0.0090 | 0.0149 | 0.0214 | 0.0314 | 0.0415 | 47% |
| Cs–F | 2.975 | 2 | 0.0052 | 0.0073 | 0.0119 | 0.0169 | 0.0247 | 0.0326 | 44% |
| Cs–F | 2.978 | 2 | 0.0064 | 0.0091 | 0.0151 | 0.0217 | 0.0319 | 0.0422 | 49% |
| Cs–F | 2.982 | 2 | 0.0052 | 0.0080 | 0.0134 | 0.0192 | 0.0281 | 0.0372 | 50% |
| Cs–F | 2.990 | 2 | 0.0063 | 0.0102 | 0.0172 | 0.0249 | 0.0367 | 0.0486 | 45% |
| Cs–F | 2.990 | 2 | 0.0064 | 0.0090 | 0.0148 | 0.0213 | 0.0312 | 0.0413 | 46% |
| Cs–F | 2.994 | 2 | 0.0060 | 0.0085 | 0.0139 | 0.0199 | 0.0291 | 0.0386 | 41% |
| Cs–F | 2.994 | 2 | 0.0063 | 0.0100 | 0.0169 | 0.0244 | 0.0360 | 0.0477 | 44% |
| Cs–F | 3.017 | 2 | 0.0055 | 0.0084 | 0.0140 | 0.0201 | 0.0295 | 0.0390 | 38% |
| Cs–F | 3.091 | 2 | 0.0072 | 0.0108 | 0.0184 | 0.0266 | 0.0392 | 0.0520 | 39% |
| Cs–F | 3.119 | 2 | 0.0075 | 0.0119 | 0.0204 | 0.0297 | 0.0439 | 0.0582 | 38% |
| Cs–F | 3.123 | 2 | 0.0078 | 0.0129 | 0.0225 | 0.0327 | 0.0484 | 0.0643 | 42% |
| Cs–F | 3.126 | 2 | 0.0075 | 0.0117 | 0.0202 | 0.0293 | 0.0433 | 0.0574 | 39% |
| Cs–F | 3.159 | 2 | 0.0091 | 0.0168 | 0.0304 | 0.0446 | 0.0663 | 0.0880 | 33% |
| Cs–F | 3.160 | 2 | 0.0075 | 0.0117 | 0.0201 | 0.0291 | 0.0430 | 0.0570 | 33% |
| Cs–F | 3.184 | 2 | 0.0095 | 0.0179 | 0.0325 | 0.0478 | 0.0710 | 0.0944 | 31% |
| Cs–F | 3.191 | 2 | 0.0092 | 0.0170 | 0.0307 | 0.0450 | 0.0668 | 0.0888 | 27% |
| Cs–F | 3.195 | 2 | 0.0095 | 0.0175 | 0.0316 | 0.0464 | 0.0689 | 0.0916 | 30% |
| Cs–F | 3.249 | 2 | 0.0062 | 0.0128 | 0.0230 | 0.0336 | 0.0497 | 0.0660 | 25% |
| Cs–F | 3.314 | 2 | 0.0102 | 0.0254 | 0.0477 | 0.0707 | 0.1053 | 0.1401 | 13% |
| Cs–F | 3.319 | 2 | 0.0110 | 0.0232 | 0.0431 | 0.0637 | 0.0948 | 0.1261 | 18% |
| Cs–F | 3.321 | 2 | 0.0108 | 0.0229 | 0.0425 | 0.0627 | 0.0934 | 0.1243 | 17% |
| Cs–F | 3.360 | 2 | 0.0102 | 0.0252 | 0.0472 | 0.0698 | 0.1041 | 0.1385 | 10% |
| Cs–F | 3.377 | 2 | 0.0141 | 0.0356 | 0.0679 | 0.1008 | 0.1505 | 0.2004 | 11% |

Where a shell is narrow, a measurement sees its thermal σ² and the static variance of its lengths added together. By kind, and split at any gap of over 0.2 Å, these are:

| Pair | Contacts in the primitive cell | Mean length (Å) | Static variance (Å²) | Thermal σ² at 20 K (Å²) | At 300 K | Range of lengths (Å) | Range of σ² at 300 K |
| --- | --- | --- | --- | --- | --- | --- | --- |
| Cu–F from 1.81 Å | 16 | 1.841 | 0.0004 | 0.0023 | 0.0030 | 1.809 to 1.862 | 0.0025 to 0.0033 |
| Cu–F from 2.24 Å | 4 | 2.258 | 0.0002 | 0.0054 | 0.0146 | 2.244 to 2.272 | 0.0137 to 0.0156 |
| Zn–F | 48 | 2.034 | 0.0022 | 0.0036 | 0.0067 | 1.945 to 2.109 | 0.0040 to 0.0100 |
| Cs–F | 68 | 3.059 | 0.0268 | 0.0071 | 0.0317 | 2.811 to 3.377 | 0.0115 to 0.1008 |

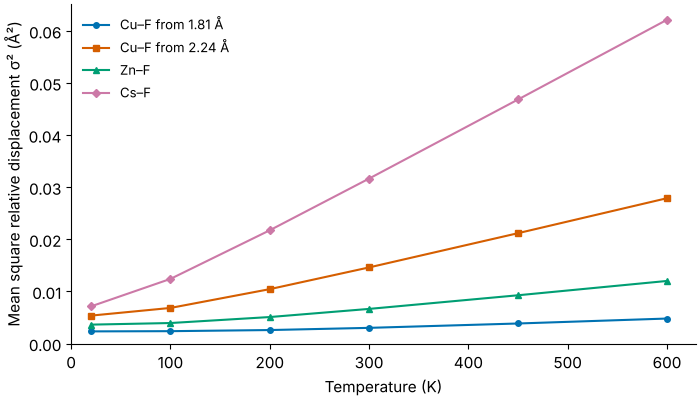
The mean σ² of each kind of near contact in S2. A stiff bond has a small value that rises slowly.

#### Pair distribution

Every pair within 13.5 Å adds a Gaussian of variance σ² at its distance. With ρᵢⱼ(r) the pairs of two elements per Å and per atom, each counted from both of its atoms, ρ the atoms per Å³ and w an element's weight, G(r) = Σ wᵢ·wⱼ·ρᵢⱼ(r)/(⟨w⟩²·r) − 4πr·ρ. Here ρ = 1/16.497. For X-rays w is taken as the atomic number, and for neutrons it is the natural element's scattering length in pymatgen's table. At 300 K, in 1/Å²:

| r (Å) | X-rays | neutrons |
| --- | --- | --- |
| 1.20 | −0.91 | −0.91 |
| 1.30 | −0.99 | −0.99 |
| 1.40 | −1.07 | −1.07 |
| 1.50 | −1.14 | −1.14 |
| 1.60 | −1.22 | −1.22 |
| 1.70 | −1.23 | −1.16 |
| 1.80 | −0.33 | 0.88 |
| 1.90 | 0.14 | 1.46 |
| 2.00 | 0.56 | 1.76 |
| 2.10 | −0.04 | 0.86 |
| 2.20 | −1.15 | −0.78 |
| 2.30 | −1.59 | −1.43 |
| 2.40 | −1.75 | −1.66 |
| 2.50 | −1.79 | −1.63 |
| 2.60 | −1.61 | −1.09 |
| 2.70 | −1.04 | 0.17 |
| 2.80 | −0.19 | 1.75 |
| 2.90 | 0.28 | 2.31 |
| 3.00 | 0.24 | 1.51 |
| 3.10 | 0.09 | 0.56 |
| 3.20 | −0.51 | −0.23 |
| 3.30 | −1.04 | −0.71 |
| 3.40 | −0.89 | −0.65 |
| 3.50 | 0.11 | −0.06 |
| 3.60 | 1.74 | 0.82 |
| 3.70 | 2.66 | 1.04 |
| 3.80 | 2.82 | 0.55 |
| 3.90 | 2.90 | 0.27 |
| 4.00 | 2.65 | 0.08 |
| 4.10 | 1.82 | −0.41 |
| 4.20 | 1.04 | −0.90 |
| 4.30 | 0.83 | −0.94 |
| 4.40 | 0.76 | −0.67 |
| 4.50 | 0.33 | −0.46 |
| 4.60 | −0.38 | −0.41 |
| 4.70 | −1.00 | −0.45 |
| 4.80 | −1.36 | −0.47 |
| 4.90 | −1.54 | −0.47 |
| 5.00 | −1.59 | −0.39 |
| 5.10 | −1.51 | −0.20 |
| 5.20 | −1.44 | −0.02 |
| 5.30 | −1.44 | 0.13 |
| 5.40 | −1.39 | 0.29 |
| 5.50 | −1.17 | 0.43 |
| 5.60 | −0.93 | 0.30 |
| 5.70 | −0.92 | −0.24 |
| 5.80 | −1.00 | −0.82 |
| 5.90 | −0.78 | −1.01 |
| 6.00 | −0.25 | −0.70 |
| 6.10 | 0.48 | −0.05 |
| 6.20 | 1.29 | 0.72 |
| 6.30 | 1.80 | 1.22 |
| 6.40 | 1.80 | 1.28 |
| 6.50 | 1.53 | 1.06 |
| 6.60 | 1.21 | 0.74 |
| 6.70 | 0.88 | 0.44 |
| 6.80 | 0.56 | 0.17 |
| 6.90 | 0.31 | −0.05 |
| 7.00 | 0.18 | −0.17 |
| 7.10 | 0.23 | −0.11 |
| 7.20 | 0.35 | 0.05 |
| 7.30 | 0.19 | 0.05 |
| 7.40 | −0.23 | −0.17 |
| 7.50 | −0.52 | −0.38 |
| 7.60 | −0.50 | −0.35 |
| 7.70 | −0.30 | −0.07 |
| 7.80 | −0.06 | 0.34 |
| 7.90 | 0.15 | 0.70 |
| 8.00 | 0.22 | 0.84 |

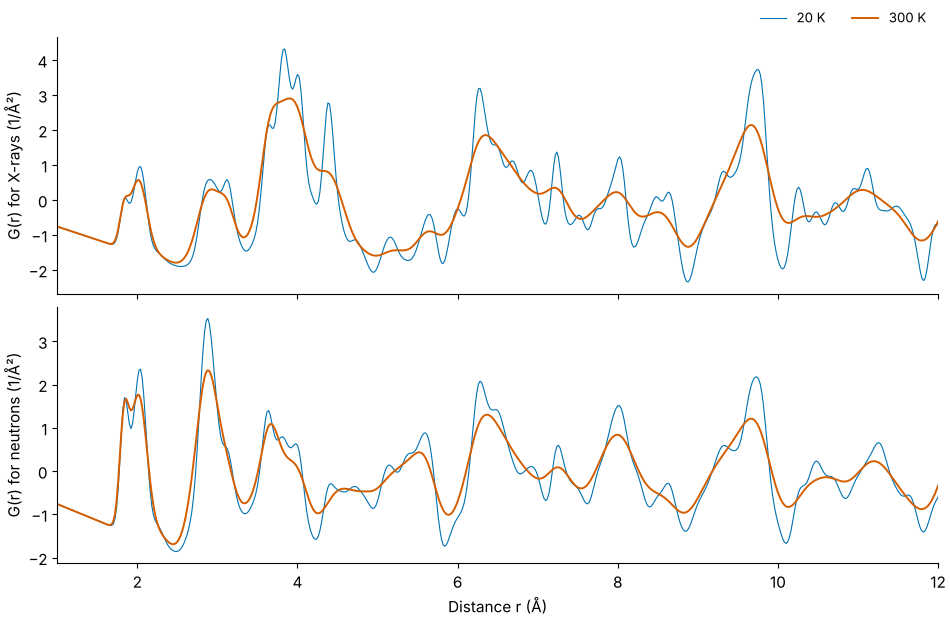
The reduced pair distribution function of S2 at 20 and 300 K, weighted for X-rays and for neutrons. The peaks' widths come from harmonic vibration alone, with no instrument's blur.

#### Kinetic energies and isotopes

An atom's kinetic energy K is half of its share of every mode's energy, and its mean force constant is its mass times its mean square angular frequency. K exceeds the classical 3kT/2 by an amount that, when hot, goes as the force constant over the mass, so among one element's sites the stiffest draws the heavy isotopes most. Modes too soft to count elsewhere are given their classical energy here. For a nominal isotope one unit heavier than the element's mean mass m, whether or not it has one, ln β = (K/kT − 3/2)/(m + 1), to first order in the mass. For the first site below at 300 K that is (45.119/25.852 − 1.5)/(19.00 + 1) = 12.27×10⁻³. Between two phases at equilibrium the difference of their 1000 ln β is the vibrational part of the fractionation, per thousand. In the heaviest elements the nucleus's size matters more.

| Element | Atoms | Nearest neighbour (Å) | K at 20 K (meV) | K at 300 K | K at 600 K | Force constant (N/m) | 1000 ln β at 300 K | At 600 K |
| --- | --- | --- | --- | --- | --- | --- | --- | --- |
| F | 2 | 1.862 | 24.906 | 45.119 | 80.872 | 102 | 12.27 | 3.21 |
| F | 2 | 1.852 | 25.536 | 45.532 | 81.095 | 108 | 13.06 | 3.42 |
| F | 2 | 1.859 | 24.341 | 45.235 | 80.951 | 104 | 12.49 | 3.28 |
| F | 2 | 1.947 | 27.168 | 46.064 | 81.372 | 117 | 14.09 | 3.69 |
| F | 2 | 1.957 | 26.076 | 45.418 | 81.015 | 106 | 12.84 | 3.35 |
| F | 2 | 2.039 | 24.839 | 44.494 | 80.502 | 90 | 11.06 | 2.85 |
| F | 2 | 1.834 | 24.089 | 45.402 | 81.062 | 108 | 12.81 | 3.39 |
| F | 2 | 2.043 | 24.473 | 44.324 | 80.414 | 87 | 10.73 | 2.76 |
| F | 2 | 1.852 | 25.486 | 45.440 | 81.050 | 107 | 12.89 | 3.38 |
| F | 2 | 1.813 | 26.133 | 46.265 | 81.531 | 122 | 14.48 | 3.84 |
| F | 2 | 1.850 | 24.520 | 45.433 | 81.066 | 108 | 12.87 | 3.39 |
| F | 2 | 1.952 | 27.072 | 45.957 | 81.310 | 115 | 13.89 | 3.63 |
| F | 2 | 1.945 | 26.447 | 45.670 | 81.156 | 110 | 13.33 | 3.48 |
| F | 2 | 2.035 | 24.889 | 44.533 | 80.523 | 90 | 11.13 | 2.87 |
| F | 2 | 1.809 | 26.496 | 46.453 | 81.633 | 126 | 14.84 | 3.94 |
| F | 2 | 2.042 | 24.302 | 44.251 | 80.376 | 86 | 10.59 | 2.73 |
| Cu | 2 | 1.834 | 13.396 | 41.678 | 79.095 | 159 | 1.74 | 0.46 |
| Cu | 2 | 1.859 | 14.339 | 41.685 | 79.084 | 157 | 1.74 | 0.46 |
| Cu | 1 | 1.809 | 13.947 | 42.138 | 79.362 | 187 | 2.01 | 0.54 |
| Cu | 1 | 1.813 | 13.738 | 42.034 | 79.303 | 181 | 1.95 | 0.52 |
| Cu | 2 | 1.850 | 14.170 | 41.732 | 79.115 | 160 | 1.77 | 0.47 |
| Zn | 2 | 2.018 | 17.945 | 42.134 | 79.275 | 180 | 1.96 | 0.50 |
| Zn | 2 | 1.989 | 18.076 | 42.209 | 79.316 | 184 | 2.00 | 0.51 |
| Zn | 2 | 1.947 | 17.815 | 42.141 | 79.283 | 181 | 1.96 | 0.50 |
| Zn | 2 | 1.945 | 18.084 | 42.237 | 79.333 | 186 | 2.02 | 0.52 |
| Cs | 2 | 2.885 | 6.877 | 39.236 | 77.786 | 49 | 0.13 | 0.03 |
| Cs | 2 | 2.821 | 6.258 | 39.189 | 77.763 | 44 | 0.12 | 0.03 |
| Cs | 2 | 2.964 | 7.107 | 39.255 | 77.795 | 51 | 0.14 | 0.03 |
| Cs | 2 | 2.811 | 6.196 | 39.185 | 77.761 | 43 | 0.12 | 0.03 |

### Limits

As a test, six supercells were drawn from the harmonic phonons' own distribution of displacements, with zero-point motion. This is the rms force that the harmonic constants miss in them, as a share of the whole, at the first of 100, 300 and 600 K where it passes 40%. A large share need not shift an element's mean frequency much.

| T (K) | All atoms of S2 | F | Cu | Zn | Cs |
| --- | --- | --- | --- | --- | --- |
| 600 | 49% | 50% | 47% | 45% | 56% |

The motion is harmonic, so the peaks are symmetric. These values have no error bar of their own. In S2 49% of the rms force at 600 K isn't harmonic, so its values at that temperature and above are rough. No separate long-range electric term is added to the phonons, so the splitting of longitudinal from transverse optical modes is missing at Γ and rough near it. The Cs–F shell has no clear end, as the next distance after 3.377 Å is 3.594 Å.

## Optical properties of CsZnCuF4 in polymorph S2

It is one ordered structure, in space group P-1.

#### Set-up

The cell has 56 atoms, and these vectors in Å, which fix the axes x, y and z and all fractional coordinates: a₁ = (6.1974, 0.0443, -0.0066); a₂ = (0.4409, 7.2029, 0.0782); a₃ = (0.5571, 0.6778, 20.2693). The ground state is that of r²SCAN+rVV10 in VASP, at 600 eV on a 3×3×1 mesh, with 480 valence electrons.

```
       N       E                     dE             d eps       ncg     rms          rms(c)
DAV:   1    -0.584794952252E+03   -0.58479E+03   -0.20684E+01  5010   0.386E+01    0.178E+01
DAV:   2    -0.583751341684E+03    0.10436E+01   -0.17561E+01  4185   0.515E+01    0.134E+01
DAV:   3    -0.582831470856E+03    0.91987E+00   -0.42513E+00  3930   0.157E+01    0.437E+00
DAV:   4    -0.582719573516E+03    0.11190E+00   -0.79084E-01  4620   0.712E+00    0.277E+00
DAV:   5    -0.582740375303E+03   -0.20802E-01   -0.29326E-01  5415   0.290E+00    0.238E+00
DAV:   6    -0.582736230858E+03    0.41444E-02   -0.10911E-01  4425   0.222E+00    0.823E-01
DAV:   7    -0.582732419010E+03    0.38118E-02   -0.26258E-02  4365   0.128E+00    0.456E-01
DAV:   8    -0.582732685888E+03   -0.26688E-03   -0.85885E-03  5490   0.480E-01    0.374E-01
DAV:   9    -0.582732634267E+03    0.51621E-04   -0.17357E-03  5445   0.314E-01    0.182E-01
DAV:  10    -0.582732635802E+03   -0.15347E-05   -0.69406E-04  4470   0.174E-01    0.108E-01
DAV:  11    -0.582732585461E+03    0.50341E-04   -0.18997E-04  3225   0.127E-01    0.366E-02
DAV:  12    -0.582732589200E+03   -0.37393E-05   -0.67467E-05  2865   0.472E-02
   1 F= -.58273259E+03 E0= -.58273259E+03  d E =-.117069E-12
```

Its density was then held while many empty bands were found on other meshes. ε₂ is the sum of the squared dipoles of all the vertical transitions at each energy, broadened by Gaussians of 0.1 eV, since tetrahedra need too much memory in so large a cell. This treats electrons and holes as independent, so it has no excitons, no local fields and no transitions that need a phonon. These are the optical run's main settings.

```
ENCUT = 600
NBANDS = 495
ISMEAR = 0
SIGMA = 0.1
METAGGA = R2SCAN
LUSE_VDW = True
BPARAM = 11.95
CPARAM = 0.0093
ICHARG = 11
LOPTICS = True
OMEGAMAX = 120
NEDOS = 12001
CSHIFT = 1e-06
```

#### Convergence

On the 3×2×1 mesh VASP's real part begins with the static tensor:

```
  frequency dependent      REAL DIELECTRIC FUNCTION (independent particle, no local field effects) density-density
     E(ev)        X           Y           Z
    0.000000    2.803917    2.639772    2.832412
```

On the 4×3×1 mesh VASP's real part begins with the static tensor:

```
  frequency dependent      REAL DIELECTRIC FUNCTION (independent particle, no local field effects) density-density
     E(ev)        X           Y           Z
    0.000000    2.821336    2.657490    2.850133
```

| Mesh | Distinct points | Bands | Complete to (eV) | Least direct gap (eV) | ε₁(0) along x | Along y | Along z | Mean |
| --- | --- | --- | --- | --- | --- | --- | --- | --- |
| 3×2×1 | 4 | 510 | 22.62 | 1.675 | 2.804 | 2.640 | 2.832 | 2.758 |
| 4×3×1 | 7 | 540 | 24.49 | 1.675 | 2.821 | 2.657 | 2.850 | 2.776 |

A run is complete up to its top band's lowest level, measured from the valence top. VASP rounds the number of bands up to suit its processors, so two meshes can have unlike numbers. The finer mesh is the one used from here on. As a check, the static limit was also summed directly from the dipoles at the mesh's points, as ε = 1 + (8π e²/V) Σ w r²/ΔE, where r² is the squared dipole as a mean over x, y and z, with e² = 14.400 eV Å, V = 904.12 Å³ and w each point's weight with its spins. That gives 2.776, against 2.776 from VASP. Up to 20 eV, where both runs are complete, this sum is 2.642 on the coarser mesh and 2.642 on the finer. The table shows how this sum and the oscillator strengths build up with the transitions' energy.

| Up to (eV) | ε₁(0) so far | Electrons' worth of strength |
| --- | --- | --- |
| 2 | 1.001 | 0.00 |
| 3 | 1.110 | 0.55 |
| 4 | 1.204 | 1.35 |
| 5 | 1.357 | 3.37 |
| 6 | 1.465 | 5.47 |
| 7 | 1.545 | 7.70 |
| 8 | 1.644 | 11.33 |
| 9 | 1.734 | 15.59 |
| 10 | 1.818 | 20.62 |
| 12 | 1.998 | 34.92 |
| 14 | 2.204 | 58.01 |
| 16 | 2.419 | 89.51 |
| 18 | 2.566 | 117.13 |
| 20 | 2.642 | 135.00 |
| 22 | 2.687 | 147.93 |
| 24 | 2.720 | 159.38 |
| 26 | 2.747 | 170.05 |
| 28 | 2.763 | 177.95 |
| 30 | 2.772 | 182.56 |
| all | 2.776 | 186.02 |

A complete set of bands would give about the cell's 480 electrons, so 294 are missing, all in transitions above 24.49 eV. One electron's strength at the energy ΔE adds (4π e² ħ²/mV)/ΔE² = 1.53 eV²/ΔE² to the static permittivity. So the permittivity here is too low, by at most 294 × 1.53/24.49² = 0.75, and by less as far as those transitions lie higher.

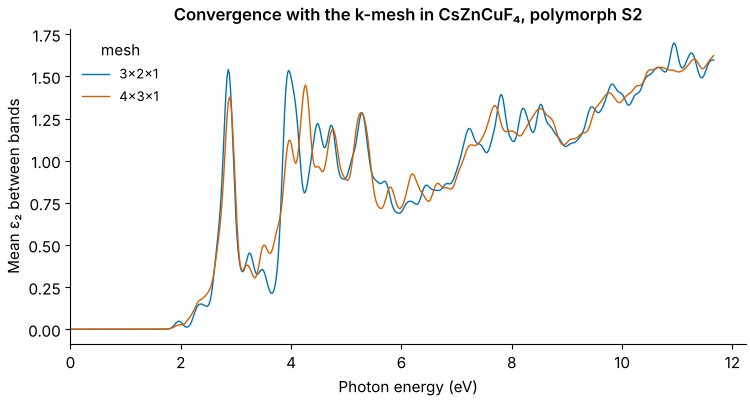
The mean ε₂ of transitions between bands on each k-mesh, as calculated, with no shift and no further smoothing.

#### The gap

The band edges were sought on the finer mesh and in a further run at the held density, at Γ and at the band edges' own points. These are VASP's levels in eV round the gap, where the edges and the least direct gap lie.

```
 k-point     1 :       0.0000    0.0000    0.0000
  band No.  band energies     occupation
    239       2.3061      2.00000
    240       2.3765      2.00000
    241       4.0517      0.00000
    242       4.2642      0.00000
```

So r²SCAN+rVV10 has the valence top at Γ and the conduction bottom at Γ, and its gap is 4.0517 − 2.3765 = 1.675 eV. The least direct gap is 1.675 eV, at Γ.

A semilocal functional tends to make gaps too narrow, so the levels were calculated again in the hybrid HSE06. A gap needs fewer k-points than a spectrum does. It was run at 500 eV on a 3×2×1 mesh, with the band edges' own points added at no weight where the mesh lacks them. r²SCAN was run first with the same settings and no rVV10, to give the starting orbitals and a gap to compare with.

```
 k-point     1 :       0.0000    0.0000    0.0000
  band No.  band energies     occupation
    239       2.3388      2.00000
    240       2.4087      2.00000
    241       4.1045      0.00000
    242       4.3171      0.00000
```

Its gap is 4.1045 − 2.4087 = 1.696 eV, and its least direct gap among these few points 1.696 eV. The hybrid then took these settings and cycles.

```
ENCUT = 500
NBANDS = 255
GGA = PE
LHFCALC = True
HFSCREEN = 0.20787
PRECFOCK = Fast
```

```
       N       E                     dE             d eps       ncg     rms          rms(c)
DAV:   1    -0.290131532222E+03   -0.29013E+03   -0.62407E+00  3690   0.573E+01    0.288E+01
DAV:   2    -0.290223639873E+03   -0.92108E-01   -0.22592E+00  3105   0.929E+00    0.294E+01
DAV:   3    -0.290213166336E+03    0.10474E-01   -0.32213E-01  3720   0.347E+00    0.238E+01
DAV:   4    -0.290214788289E+03   -0.16220E-02   -0.48850E-02  3165   0.189E+00    0.184E+01
DAV:   5    -0.290209721159E+03    0.50671E-02   -0.89437E-03  1605   0.889E-01    0.139E+01
DAV:   6    -0.290207527871E+03    0.21933E-02   -0.46951E-03  1620   0.434E-01    0.105E+01
DAV:   7    -0.290206502646E+03    0.10252E-02   -0.16780E-03  1230   0.238E-01    0.799E+00
DAV:   8    -0.290205941320E+03    0.56133E-03   -0.11052E-03  1200   0.250E-01    0.609E+00
DAV:   9    -0.290205715642E+03    0.22568E-03   -0.12304E-03  1230   0.196E-01
   1 F= -.29020572E+03 E0= -.29020572E+03  d E =-.416345E-12
```

These are its levels at every point that was run.

```
 k-point     1 :       0.0000    0.0000    0.0000
  band No.  band energies     occupation
    239       1.3778      2.00000
    240       1.4333      2.00000
    241       4.5380      0.00000
    242       4.7658      0.00000
 k-point     2 :       0.3333    0.0000    0.0000
  band No.  band energies     occupation
    239       1.3680      2.00000
    240       1.4264      2.00000
    241       4.8712      0.00000
    242       5.1245      0.00000
 k-point     3 :       0.0000    0.5000    0.0000
  band No.  band energies     occupation
    239       1.3836      2.00000
    240       1.3894      2.00000
    241       5.2145      0.00000
    242       5.4088      0.00000
 k-point     4 :       0.3333    0.5000    0.0000
  band No.  band energies     occupation
    239       1.3610      2.00000
    240       1.3690      2.00000
    241       5.2973      0.00000
    242       5.5052      0.00000
```

The valence top lies at Γ and the conduction bottom at Γ, so the gap is 4.5380 − 1.4333 = 3.105 eV. Among these points the least direct gap is 3.105 eV, at Γ. At the same settings the hybrid thus changes the gap by +1.409 eV. Those settings, with no rVV10, a lower cutoff and fewer points, take the gap from r²SCAN+rVV10's 1.675 to 1.696 eV, which no error bar here covers. Against the gap of the spectrum's own bands, HSE06's lies 3.1047 − 1.6752 = 1.4295 eV higher. Moving all their empty levels up by that puts their least direct gap at 1.675 + 1.429 = 3.10 eV.

For an error bar both were run again on a 2×2×1 mesh. First r²SCAN, then HSE06:

```
 k-point     1 :       0.0000    0.0000    0.0000
  band No.  band energies     occupation
    239       2.3384      2.00000
    240       2.4080      2.00000
    241       4.1054      0.00000
    242       4.3173      0.00000
```

```
 k-point     1 :       0.0000    0.0000    0.0000
  band No.  band energies     occupation
    239       1.3774      2.00000
    240       1.4328      2.00000
    241       4.5388      0.00000
    242       4.7661      0.00000
```

Here the gaps are 4.1054 − 2.4080 = 1.697 eV and 4.5388 − 1.4328 = 3.106 eV, so the hybrid's change is +1.409 eV. HSE06's gaps on the two meshes differ by |3.1047 − 3.1060| = 0.0013 eV.

Spin–orbit coupling was left out, since no p, d or f shell of arsenic or a heavier element makes up 5% of either band edge.

#### Which transitions are allowed

A transition's oscillator strength along an axis is f = ΔE |r|² / (ħ²/2m), with r the dipole between its two states, read from VASP's file WAVEDER. It is added up over degenerate levels, for one spin. ħ²/2m is 3.810 eV Å². Here and below, physical constants are CODATA's. V1 is the highest filled band and C1 the lowest empty one. Here a transition counts as allowed if f reaches 0.05 along some axis, as forbidden if it stays under 0.001, and as weak in between. These are the lowest at the points of the further run, among those from at most the 11 highest filled bands to at most the 7 lowest empty ones, with r²SCAN+rVV10's own energies.

At Γ:

| ΔE (eV) | From | To | r² along x, y, z (Å²) | f along x | f along y | f along z | Kind |
| --- | --- | --- | --- | --- | --- | --- | --- |
| 1.675 | V1 (Cu d 84% and F p 10%) | C1 (Cu d 50%, F p 13% and Cu s 11%) | 0.0000, 0.0000, 0.0000 | 0.0000 | 0.0000 | 0.0000 | forbidden |
| 1.746 | V2 (Cu d 84% and F p 10%) | C1 (Cu d 50%, F p 13% and Cu s 11%) | 0.0006, 0.0007, 0.0008 | 0.0003 | 0.0003 | 0.0004 | forbidden |
| 1.867 | V3 (Cu d 83% and F p 11%) | C1 (Cu d 50%, F p 13% and Cu s 11%) | 0.0000, 0.0000, 0.0000 | 0.0000 | 0.0000 | 0.0000 | forbidden |
| 1.888 | V1 (Cu d 84% and F p 10%) | C2 (Cu d 48%, F p 15% and Cu s 14%) | 0.0000, 0.0000, 0.0000 | 0.0000 | 0.0000 | 0.0000 | forbidden |
| 1.958 | V2 (Cu d 84% and F p 10%) | C2 (Cu d 48%, F p 15% and Cu s 14%) | 0.0019, 0.0095, 0.0996 | 0.0010 | 0.0049 | 0.0512 | allowed |
| 2.079 | V3 (Cu d 83% and F p 11%) | C2 (Cu d 48%, F p 15% and Cu s 14%) | 0.0000, 0.0000, 0.0000 | 0.0000 | 0.0000 | 0.0000 | forbidden |
| 2.275 | V4 (Cu d 90%) | C1 (Cu d 50%, F p 13% and Cu s 11%) | 0.0010, 0.0001, 0.0015 | 0.0006 | 0.0001 | 0.0009 | forbidden |
| 2.356 | V5 (Cu d 87%) | C1 (Cu d 50%, F p 13% and Cu s 11%) | 0.0000, 0.0000, 0.0000 | 0.0000 | 0.0000 | 0.0000 | forbidden |
| 2.449 | V6+7 (Cu d 88%) | C1 (Cu d 50%, F p 13% and Cu s 11%) | 0.0000, 0.0001, 0.0287 | 0.0000 | 0.0001 | 0.0185 | weak |
| 2.452 | V1 (Cu d 84% and F p 10%) | C3 (Cu d 31%, F p 18% and Cu s 12%) | 0.0005, 0.0290, 0.0350 | 0.0003 | 0.0187 | 0.0225 | weak |
| 2.453 | V8 (Cu d 87%) | C1 (Cu d 50%, F p 13% and Cu s 11%) | 0.0000, 0.0063, 0.0079 | 0.0000 | 0.0041 | 0.0051 | weak |
| 2.487 | V4 (Cu d 90%) | C2 (Cu d 48%, F p 15% and Cu s 14%) | 0.0011, 0.0025, 0.0162 | 0.0007 | 0.0016 | 0.0106 | weak |

The lowest transition, at Γ, goes from Cu d 84% and F p 10% to Cu d 50%, F p 13% and Cu s 11%. It is forbidden. The lowest allowed one at the points listed lies 0.283 eV higher, at Γ.

#### The spectrum

These are rows of VASP's imaginary part, every 0.1 eV and then every 0.5, on the 4×3×1 mesh, from just under the gap, before any shift.

```
  frequency dependent IMAGINARY DIELECTRIC FUNCTION (independent particle, no local field effects) density-density
     E(ev)      X         Y         Z
    1.400000    0.000000    0.000000    0.000000
    1.500000    0.000001    0.000001    0.000001
    1.600000    0.000043    0.000050    0.000059
    1.700000    0.000461    0.000369    0.000672
    1.800000    0.002252    0.001076    0.007607
    1.900000    0.003844    0.004845    0.046399
    2.000000    0.006698    0.008889    0.061835
    2.100000    0.013369    0.020027    0.102966
    2.200000    0.010558    0.048966    0.219855
    2.300000    0.009854    0.104106    0.351766
    2.400000    0.016399    0.119813    0.409779
    2.500000    0.044019    0.142668    0.466086
    2.600000    0.093005    0.287615    0.627792
    2.700000    0.144227    0.495986    1.112484
    2.800000    0.117277    0.873377    2.129890
    2.900000    0.144247    1.070915    2.910811
    3.000000    0.177643    0.518228    1.551097
    3.100000    0.526698    0.141657    0.354195
    3.200000    0.842026    0.105250    0.204725
    3.300000    0.652842    0.108996    0.225097
    3.400000    0.499606    0.187031    0.394665
    3.500000    0.586018    0.279992    0.612599
    3.600000    0.564592    0.275445    0.463303
    3.700000    0.780318    0.312753    0.503019
    3.800000    1.230262    0.303156    0.447935
    3.900000    2.259583    0.333982    0.380602
    4.000000    2.466749    0.410819    0.459656
    4.100000    1.857727    0.471991    0.609157
    4.200000    2.436190    0.626339    0.912179
    4.300000    2.576767    0.604104    1.002998
    4.400000    1.784364    0.490262    0.735774
    4.500000    1.388468    0.546766    0.965252
    4.600000    1.118318    0.616891    1.119019
    4.700000    1.345016    0.744476    1.302942
    4.800000    1.149194    0.782153    1.478905
    4.900000    0.867424    0.680126    1.310314
    5.000000    0.981346    0.558775    1.137866
    5.100000    1.138273    0.627224    1.124250
    5.200000    1.664257    0.717473    1.315111
    5.300000    1.666949    0.737043    1.440486
    5.400000    1.062025    0.747436    1.493247
    5.500000    0.833788    0.603960    1.018816
    5.600000    0.783352    0.556683    0.828574
    5.700000    0.635092    0.643949    1.005496
    5.800000    0.615452    0.751696    1.194800
    5.900000    0.565213    0.674248    1.016174
    6.000000    0.746837    0.611823    0.812626
    6.100000    1.140285    0.662853    0.660893
    6.200000    1.177408    0.865239    0.714015
    6.300000    0.934904    0.900104    0.722082
    6.400000    0.957867    0.758648    0.658178
    6.500000    0.957794    0.688650    0.642332
    6.600000    1.022360    0.767248    0.736891
    6.700000    1.060208    0.740359    0.753537
    6.800000    1.074750    0.677514    0.766759
    6.900000    0.960085    0.774139    0.763597
    7.000000    0.941639    1.037839    0.734875
    7.100000    0.922758    1.267155    0.790003
    7.200000    0.959904    1.347872    0.920757
    7.300000    1.006629    1.281749    0.959643
    7.400000    0.857354    1.418531    1.032732
    7.500000    0.698228    1.700508    1.105315
    7.600000    0.653741    1.952096    1.173287
    7.700000    0.691308    1.984151    1.263846
    7.800000    0.806987    1.747119    1.123896
    7.900000    0.918134    1.469317    1.136014
    8.000000    1.016068    1.295228    1.224193
    8.100000    1.071155    1.356813    1.028043
    8.200000    1.064753    1.462113    0.957595
    8.300000    1.093501    1.551799    1.007096
    8.400000    1.297611    1.474486    1.038766
    8.500000    1.273796    1.554222    1.105286
    8.600000    1.055632    1.689073    1.112351
    8.700000    0.986811    1.673301    1.106672
    8.800000    0.930385    1.525270    1.098604
    8.900000    0.912253    1.357534    1.028205
    9.000000    1.000376    1.344088    0.980314
    9.100000    1.054921    1.391692    0.941797
    9.200000    1.060710    1.459839    0.908664
    9.300000    1.123086    1.392713    0.981630
    9.400000    1.149379    1.322690    1.110116
    9.500000    1.217625    1.395131    1.263323
    9.600000    1.204220    1.537846    1.282608
    9.700000    1.270979    1.598427    1.301751
    9.800000    1.240582    1.587128    1.367407
    9.900000    1.224557    1.530068    1.306557
   10.000000    1.312111    1.488627    1.254159
   10.100000    1.444874    1.464818    1.260538
   10.200000    1.472598    1.512656    1.281353
   10.300000    1.451033    1.548222    1.334414
   10.400000    1.536731    1.544662    1.377772
   10.500000    1.648144    1.581918    1.394602
   10.600000    1.639739    1.605304    1.377601
   10.700000    1.675877    1.609786    1.369210
   10.800000    1.587317    1.594183    1.437958
   10.900000    1.422908    1.696528    1.483507
   11.000000    1.406787    1.734159    1.456566
   11.100000    1.431077    1.682800    1.500801
   11.200000    1.486910    1.682325    1.536335
   11.300000    1.546032    1.710147    1.540188
   11.400000    1.497444    1.650092    1.540847
   11.500000    1.459232    1.690911    1.512272
   11.600000    1.564164    1.700945    1.544835
   12.000000    1.769371    1.664582    1.850457
   12.500000    1.872247    1.835394    1.893166
   13.000000    2.038804    2.031491    1.956776
   13.500000    2.518891    2.170384    2.482913
   14.000000    3.012744    2.320242    3.059533
   14.500000    2.807332    2.292642    2.918761
   15.000000    2.291876    2.583658    2.574046
   15.500000    2.329124    2.390856    2.336267
   16.000000    2.201142    2.368421    2.040150
   16.500000    2.062281    2.326851    2.179131
   17.000000    1.871643    2.032335    2.006106
   17.500000    1.667682    1.873418    1.696159
   18.000000    1.390825    1.535332    1.480373
   18.500000    1.288705    1.212872    1.182887
   19.000000    1.125215    1.161876    1.120546
   19.500000    1.002539    1.019198    1.025819
   20.000000    0.895739    0.865572    0.899634
   20.500000    0.775273    0.785315    0.829040
   21.000000    0.718540    0.726739    0.729639
   21.500000    0.657031    0.672199    0.675395
   22.000000    0.644571    0.634422    0.662849
   22.500000    0.600136    0.621013    0.640648
   23.000000    0.559349    0.610032    0.591509
   23.500000    0.572715    0.586265    0.601426
```

Every transition under 30 eV was moved up by the 1.429 eV that brings the gap to HSE06's, with its dipole kept, and ε₁ was found again. That takes the mean static permittivity from 2.78 to 2.51, with principal values from 2.36 to 2.63.

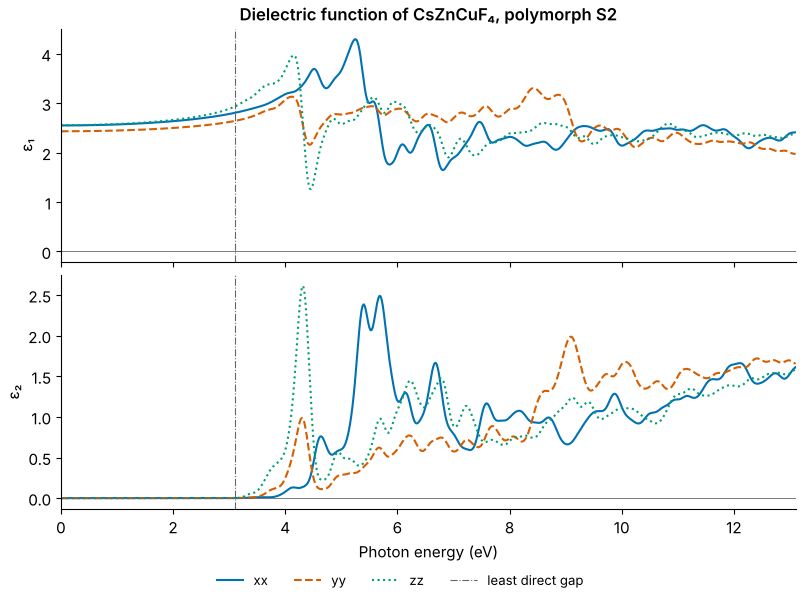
The real (top) and imaginary (bottom) diagonal parts of the dielectric tensor from independent transitions in r²SCAN+rVV10, moved up by 1.43 eV to HSE06's gap, smoothed by 0.05 eV.

The table gives the tensor that results, in the axes above, each value as a mean over 0.02 eV. The complex index is n + ik = √ε, the absorption coefficient is α = 4πk/λ, and the reflectance face on is |(√ε − 1)/(√ε + 1)|². In the table n, k and α are those of the mean of the tensor's diagonal, and R is the mean over its three principal polarisations.

| Energy (eV) | ε₁ xx | ε₁ yy | ε₁ zz | ε₁ xy | ε₁ xz | ε₁ yz | ε₂ xx | ε₂ yy | ε₂ zz | ε₂ xy | ε₂ xz | ε₂ yz | n | k | α (1/µm) | R (%) |
| --- | --- | --- | --- | --- | --- | --- | --- | --- | --- | --- | --- | --- | --- | --- | --- | --- |
| 0.0 | 2.55 | 2.43 | 2.56 | 0.00 | 0.00 | -0.12 | 0.00 | 0.00 | 0.00 | 0.00 | 0.00 | 0.00 | 1.585 | 0.000 | 0.00 | 5.1 |
| 0.5 | 2.56 | 2.44 | 2.56 | 0.00 | 0.00 | -0.12 | 0.00 | 0.00 | 0.00 | 0.00 | 0.00 | 0.00 | 1.587 | 0.000 | 0.00 | 5.1 |
| 1.0 | 2.57 | 2.45 | 2.58 | 0.00 | 0.00 | -0.13 | 0.00 | 0.00 | 0.00 | 0.00 | 0.00 | 0.00 | 1.592 | 0.000 | 0.00 | 5.2 |
| 1.5 | 2.60 | 2.47 | 2.61 | 0.00 | 0.00 | -0.14 | 0.00 | 0.00 | 0.00 | 0.00 | 0.00 | 0.00 | 1.600 | 0.000 | 0.00 | 5.3 |
| 2.0 | 2.64 | 2.50 | 2.66 | 0.00 | 0.00 | -0.16 | 0.00 | 0.00 | 0.00 | 0.00 | 0.00 | 0.00 | 1.612 | 0.000 | 0.00 | 5.5 |
| 2.2 | 2.66 | 2.52 | 2.69 | 0.00 | 0.00 | -0.17 | 0.00 | 0.00 | 0.00 | 0.00 | 0.00 | 0.00 | 1.619 | 0.000 | 0.00 | 5.6 |
| 2.3 | 2.67 | 2.53 | 2.71 | 0.00 | 0.00 | -0.17 | 0.00 | 0.00 | 0.00 | 0.00 | 0.00 | 0.00 | 1.623 | 0.000 | 0.00 | 5.6 |
| 2.4 | 2.68 | 2.54 | 2.72 | 0.00 | 0.00 | -0.18 | 0.00 | 0.00 | 0.00 | 0.00 | 0.00 | 0.00 | 1.627 | 0.000 | 0.00 | 5.7 |
| 2.5 | 2.70 | 2.55 | 2.74 | 0.00 | 0.00 | -0.19 | 0.00 | 0.00 | 0.00 | 0.00 | 0.00 | 0.00 | 1.632 | 0.000 | 0.00 | 5.8 |
| 2.6 | 2.71 | 2.56 | 2.77 | 0.00 | 0.00 | -0.20 | 0.00 | 0.00 | 0.00 | 0.00 | 0.00 | 0.00 | 1.636 | 0.000 | 0.00 | 5.8 |
| 2.7 | 2.73 | 2.57 | 2.79 | 0.00 | 0.00 | -0.21 | 0.00 | 0.00 | 0.00 | 0.00 | 0.00 | 0.00 | 1.642 | 0.000 | 0.00 | 5.9 |
| 2.8 | 2.74 | 2.59 | 2.82 | 0.00 | 0.00 | -0.22 | 0.00 | 0.00 | 0.00 | 0.00 | 0.00 | 0.00 | 1.648 | 0.000 | 0.00 | 6.0 |
| 2.9 | 2.76 | 2.60 | 2.85 | 0.00 | 0.00 | -0.23 | 0.00 | 0.00 | 0.00 | 0.00 | 0.00 | 0.00 | 1.655 | 0.000 | 0.00 | 6.1 |
| 3.0 | 2.78 | 2.62 | 2.89 | 0.00 | 0.00 | -0.25 | 0.00 | 0.00 | 0.00 | 0.00 | 0.00 | 0.00 | 1.662 | 0.000 | 0.00 | 6.2 |
| 3.1 | 2.81 | 2.64 | 2.93 | 0.00 | 0.00 | -0.26 | 0.00 | 0.00 | 0.00 | 0.00 | 0.00 | 0.00 | 1.671 | 0.000 | 0.00 | 6.3 |
| 3.2 | 2.83 | 2.67 | 2.99 | 0.00 | -0.01 | -0.29 | 0.00 | 0.00 | 0.00 | 0.00 | 0.00 | 0.00 | 1.682 | 0.001 | 0.02 | 6.5 |
| 3.3 | 2.86 | 2.70 | 3.07 | 0.00 | 0.00 | -0.32 | 0.00 | 0.00 | 0.03 | 0.00 | -0.01 | -0.01 | 1.695 | 0.004 | 0.12 | 6.6 |
| 3.4 | 2.89 | 2.73 | 3.11 | -0.01 | 0.01 | -0.35 | 0.01 | 0.01 | 0.06 | 0.00 | -0.01 | -0.02 | 1.706 | 0.008 | 0.26 | 6.8 |
| 3.5 | 2.92 | 2.77 | 3.22 | -0.01 | 0.01 | -0.41 | 0.01 | 0.02 | 0.08 | -0.01 | 0.01 | -0.03 | 1.724 | 0.010 | 0.35 | 7.0 |
| 3.6 | 2.95 | 2.82 | 3.33 | 0.01 | -0.01 | -0.47 | 0.01 | 0.04 | 0.18 | -0.01 | 0.01 | -0.07 | 1.742 | 0.022 | 0.79 | 7.3 |
| 3.7 | 3.00 | 2.87 | 3.39 | 0.01 | 0.00 | -0.51 | 0.01 | 0.09 | 0.32 | 0.01 | -0.02 | -0.15 | 1.757 | 0.039 | 1.46 | 7.5 |
| 3.8 | 3.05 | 2.89 | 3.39 | -0.02 | 0.05 | -0.51 | 0.01 | 0.12 | 0.40 | 0.01 | 0.00 | -0.19 | 1.765 | 0.050 | 1.94 | 7.7 |
| 3.9 | 3.12 | 2.96 | 3.47 | -0.01 | 0.03 | -0.57 | 0.04 | 0.13 | 0.46 | -0.02 | 0.07 | -0.22 | 1.785 | 0.058 | 2.31 | 8.0 |
| 4.0 | 3.19 | 3.08 | 3.67 | 0.02 | -0.04 | -0.70 | 0.07 | 0.23 | 0.55 | -0.02 | 0.07 | -0.31 | 1.822 | 0.078 | 3.17 | 8.5 |
| 4.1 | 3.22 | 3.14 | 3.93 | 0.02 | -0.06 | -0.84 | 0.14 | 0.43 | 0.94 | 0.01 | 0.04 | -0.56 | 1.857 | 0.135 | 5.62 | 9.2 |
| 4.2 | 3.25 | 3.13 | 4.04 | 0.00 | -0.05 | -0.87 | 0.12 | 0.74 | 1.75 | 0.02 | -0.01 | -1.07 | 1.878 | 0.232 | 9.87 | 10.1 |
| 4.3 | 3.36 | 2.66 | 2.93 | 0.00 | -0.01 | -0.14 | 0.13 | 1.09 | 2.86 | 0.00 | 0.01 | -1.70 | 1.769 | 0.385 | 16.77 | 11.2 |
| 4.4 | 3.50 | 2.11 | 1.24 | 0.02 | -0.04 | 0.84 | 0.16 | 0.70 | 2.07 | 0.00 | 0.04 | -1.15 | 1.544 | 0.316 | 14.09 | 10.9 |
| 4.5 | 3.75 | 2.22 | 1.31 | 0.03 | -0.07 | 0.76 | 0.39 | 0.21 | 0.60 | 0.03 | 0.00 | -0.30 | 1.563 | 0.128 | 5.84 | 6.5 |
| 4.6 | 3.57 | 2.48 | 2.02 | -0.01 | -0.04 | 0.35 | 0.80 | 0.11 | 0.21 | 0.06 | -0.02 | -0.09 | 1.643 | 0.113 | 5.29 | 6.1 |
| 4.7 | 3.27 | 2.61 | 2.36 | -0.04 | -0.02 | 0.16 | 0.71 | 0.11 | 0.23 | 0.04 | -0.03 | -0.10 | 1.662 | 0.105 | 4.98 | 6.4 |
| 4.8 | 3.35 | 2.75 | 2.66 | -0.07 | 0.03 | 0.00 | 0.51 | 0.15 | 0.30 | -0.02 | 0.03 | -0.16 | 1.712 | 0.093 | 4.52 | 7.0 |
| 4.9 | 3.54 | 2.79 | 2.69 | 0.03 | -0.08 | 0.01 | 0.57 | 0.27 | 0.58 | -0.10 | 0.14 | -0.31 | 1.739 | 0.136 | 6.77 | 7.6 |
| 5.0 | 3.64 | 2.76 | 2.54 | 0.11 | -0.22 | 0.10 | 0.59 | 0.29 | 0.53 | 0.02 | -0.01 | -0.27 | 1.732 | 0.135 | 6.85 | 7.5 |
| 5.1 | 3.95 | 2.79 | 2.65 | 0.02 | -0.12 | 0.06 | 0.69 | 0.30 | 0.47 | 0.09 | -0.14 | -0.25 | 1.774 | 0.137 | 7.09 | 8.0 |
| 5.2 | 4.25 | 2.80 | 2.63 | -0.01 | -0.06 | 0.10 | 1.08 | 0.31 | 0.48 | 0.02 | -0.07 | -0.23 | 1.805 | 0.173 | 9.09 | 8.5 |
| 5.3 | 4.35 | 2.87 | 2.75 | 0.02 | -0.11 | 0.03 | 1.93 | 0.32 | 0.38 | 0.04 | -0.13 | -0.13 | 1.838 | 0.238 | 12.81 | 9.3 |
| 5.4 | 3.39 | 2.91 | 2.92 | 0.01 | 0.01 | -0.10 | 2.55 | 0.39 | 0.42 | 0.02 | -0.19 | -0.16 | 1.781 | 0.315 | 17.22 | 9.6 |
| 5.5 | 2.90 | 2.93 | 3.07 | 0.09 | 0.06 | -0.19 | 1.98 | 0.45 | 0.55 | 0.08 | -0.12 | -0.28 | 1.746 | 0.284 | 15.83 | 8.9 |
| 5.6 | 3.13 | 2.95 | 3.16 | -0.06 | 0.09 | -0.18 | 2.23 | 0.58 | 0.81 | 0.19 | -0.07 | -0.46 | 1.787 | 0.338 | 19.17 | 9.8 |
| 5.7 | 2.40 | 2.78 | 2.88 | -0.10 | 0.02 | 0.02 | 2.63 | 0.64 | 1.05 | 0.03 | -0.03 | -0.56 | 1.693 | 0.425 | 24.55 | 9.9 |
| 5.8 | 1.73 | 2.76 | 2.77 | -0.04 | 0.05 | 0.17 | 2.00 | 0.50 | 0.78 | 0.07 | -0.08 | -0.41 | 1.592 | 0.343 | 20.16 | 8.2 |
| 5.9 | 1.76 | 2.86 | 3.07 | -0.08 | 0.07 | 0.05 | 1.50 | 0.53 | 0.86 | 0.06 | 0.02 | -0.32 | 1.628 | 0.296 | 17.71 | 7.7 |
| 6.0 | 1.99 | 2.89 | 3.00 | -0.07 | -0.06 | -0.02 | 1.12 | 0.59 | 1.10 | 0.08 | 0.01 | -0.42 | 1.646 | 0.284 | 17.29 | 7.4 |
| 6.1 | 2.24 | 2.88 | 2.98 | -0.14 | -0.02 | 0.05 | 1.29 | 0.71 | 1.23 | 0.07 | -0.13 | -0.55 | 1.675 | 0.322 | 19.90 | 8.1 |
| 6.2 | 1.96 | 2.77 | 2.78 | -0.16 | 0.11 | 0.22 | 1.28 | 0.79 | 1.48 | -0.02 | -0.07 | -0.56 | 1.623 | 0.364 | 22.86 | 8.0 |
| 6.3 | 2.09 | 2.62 | 2.43 | -0.09 | 0.02 | 0.29 | 0.88 | 0.73 | 1.38 | -0.03 | 0.02 | -0.43 | 1.575 | 0.318 | 20.27 | 6.8 |
| 6.4 | 2.38 | 2.65 | 2.39 | -0.11 | 0.01 | 0.24 | 0.95 | 0.58 | 1.16 | 0.01 | -0.12 | -0.36 | 1.597 | 0.281 | 18.24 | 6.7 |
| 6.5 | 2.54 | 2.79 | 2.54 | -0.16 | 0.15 | 0.16 | 1.08 | 0.59 | 1.09 | -0.08 | -0.01 | -0.37 | 1.643 | 0.279 | 18.40 | 7.2 |
| 6.6 | 2.58 | 2.78 | 2.57 | -0.07 | -0.03 | 0.18 | 1.51 | 0.70 | 1.28 | -0.11 | 0.03 | -0.47 | 1.663 | 0.350 | 23.41 | 8.2 |
| 6.7 | 1.97 | 2.74 | 2.47 | -0.05 | 0.02 | 0.20 | 1.75 | 0.72 | 1.38 | -0.06 | -0.15 | -0.52 | 1.599 | 0.402 | 27.27 | 8.3 |
| 6.8 | 1.57 | 2.67 | 2.18 | -0.08 | 0.20 | 0.34 | 1.22 | 0.77 | 1.54 | -0.08 | -0.07 | -0.66 | 1.514 | 0.389 | 26.78 | 7.5 |
| 6.9 | 1.78 | 2.59 | 1.83 | -0.05 | 0.15 | 0.59 | 0.86 | 0.65 | 1.18 | -0.12 | 0.07 | -0.51 | 1.470 | 0.305 | 21.31 | 6.1 |
| 7.0 | 1.90 | 2.70 | 2.06 | -0.02 | 0.11 | 0.52 | 0.81 | 0.56 | 0.84 | -0.11 | 0.09 | -0.33 | 1.510 | 0.243 | 17.26 | 5.5 |
| 7.1 | 1.98 | 2.81 | 2.31 | 0.01 | 0.02 | 0.47 | 0.66 | 0.61 | 0.92 | -0.13 | 0.16 | -0.38 | 1.557 | 0.234 | 16.86 | 6.0 |
| 7.2 | 2.16 | 2.81 | 2.23 | 0.08 | -0.10 | 0.60 | 0.61 | 0.73 | 1.17 | -0.09 | 0.06 | -0.41 | 1.571 | 0.265 | 19.36 | 6.6 |
| 7.3 | 2.30 | 2.72 | 1.97 | 0.06 | -0.02 | 0.68 | 0.58 | 0.70 | 1.09 | 0.00 | -0.04 | -0.25 | 1.548 | 0.255 | 18.88 | 6.2 |
| 7.4 | 2.58 | 2.76 | 1.93 | 0.01 | 0.03 | 0.61 | 0.65 | 0.63 | 0.87 | 0.00 | 0.01 | -0.16 | 1.573 | 0.228 | 17.08 | 6.1 |
| 7.5 | 2.65 | 2.90 | 2.03 | 0.00 | 0.00 | 0.60 | 1.03 | 0.63 | 0.69 | -0.01 | 0.02 | -0.15 | 1.608 | 0.244 | 18.55 | 6.5 |
| 7.6 | 2.33 | 2.97 | 2.19 | -0.02 | -0.01 | 0.60 | 1.22 | 0.81 | 0.69 | -0.01 | 0.00 | -0.12 | 1.604 | 0.284 | 21.84 | 6.7 |
| 7.7 | 2.17 | 2.81 | 2.20 | -0.02 | 0.00 | 0.62 | 0.99 | 0.91 | 0.73 | -0.05 | -0.02 | -0.11 | 1.571 | 0.279 | 21.81 | 6.2 |
| 7.8 | 2.28 | 2.71 | 2.22 | 0.01 | 0.02 | 0.67 | 0.95 | 0.80 | 0.68 | -0.04 | -0.03 | -0.04 | 1.571 | 0.258 | 20.40 | 6.0 |
| 7.9 | 2.28 | 2.78 | 2.31 | 0.01 | 0.07 | 0.64 | 0.95 | 0.70 | 0.64 | -0.03 | 0.00 | 0.06 | 1.586 | 0.240 | 19.24 | 6.0 |
| 8.0 | 2.33 | 2.90 | 2.41 | 0.01 | 0.01 | 0.60 | 0.99 | 0.74 | 0.70 | -0.03 | 0.06 | 0.08 | 1.616 | 0.250 | 20.30 | 6.5 |
| 8.1 | 2.29 | 2.87 | 2.39 | 0.03 | -0.03 | 0.58 | 1.06 | 0.77 | 0.76 | -0.02 | 0.00 | 0.11 | 1.609 | 0.268 | 22.04 | 6.5 |
| 8.2 | 2.20 | 2.97 | 2.42 | 0.02 | 0.02 | 0.57 | 1.09 | 0.68 | 0.75 | 0.00 | -0.05 | 0.11 | 1.611 | 0.260 | 21.65 | 6.5 |
| 8.3 | 2.12 | 3.17 | 2.41 | 0.01 | 0.09 | 0.59 | 0.99 | 0.73 | 0.78 | 0.02 | 0.01 | 0.12 | 1.623 | 0.257 | 21.60 | 6.6 |
| 8.4 | 2.18 | 3.33 | 2.45 | -0.02 | 0.04 | 0.64 | 0.93 | 0.95 | 0.74 | 0.01 | 0.06 | 0.18 | 1.650 | 0.264 | 22.49 | 6.9 |
| 8.5 | 2.19 | 3.28 | 2.56 | -0.04 | 0.01 | 0.64 | 0.93 | 1.20 | 0.76 | 0.00 | 0.05 | 0.27 | 1.661 | 0.290 | 24.97 | 7.2 |
| 8.6 | 2.24 | 3.14 | 2.62 | -0.04 | -0.02 | 0.60 | 0.94 | 1.33 | 0.88 | -0.03 | 0.04 | 0.38 | 1.663 | 0.316 | 27.57 | 7.4 |
| 8.7 | 2.17 | 3.06 | 2.57 | -0.01 | -0.01 | 0.49 | 1.02 | 1.30 | 0.96 | -0.05 | -0.01 | 0.41 | 1.647 | 0.332 | 29.27 | 7.4 |
| 8.8 | 2.04 | 3.15 | 2.59 | 0.03 | 0.04 | 0.50 | 0.91 | 1.37 | 1.01 | -0.03 | 0.02 | 0.40 | 1.645 | 0.333 | 29.70 | 7.3 |
| 8.9 | 2.09 | 3.19 | 2.55 | 0.02 | 0.02 | 0.50 | 0.73 | 1.59 | 1.09 | 0.02 | 0.08 | 0.52 | 1.652 | 0.345 | 31.10 | 7.5 |
| 9.0 | 2.24 | 3.03 | 2.53 | -0.04 | -0.04 | 0.39 | 0.66 | 1.88 | 1.14 | 0.05 | 0.08 | 0.65 | 1.655 | 0.370 | 33.74 | 7.9 |
| 9.1 | 2.40 | 2.65 | 2.45 | -0.10 | -0.08 | 0.19 | 0.67 | 2.03 | 1.26 | 0.00 | 0.05 | 0.69 | 1.632 | 0.405 | 37.32 | 8.2 |
| 9.2 | 2.51 | 2.29 | 2.27 | -0.08 | -0.09 | 0.02 | 0.77 | 1.84 | 1.18 | -0.08 | -0.01 | 0.58 | 1.585 | 0.399 | 37.24 | 7.7 |
| 9.3 | 2.54 | 2.20 | 2.35 | -0.02 | -0.05 | -0.01 | 0.89 | 1.54 | 1.10 | -0.09 | -0.04 | 0.43 | 1.582 | 0.372 | 35.03 | 7.3 |
| 9.4 | 2.54 | 2.32 | 2.28 | -0.02 | -0.02 | 0.02 | 0.99 | 1.32 | 1.22 | -0.06 | -0.03 | 0.36 | 1.587 | 0.370 | 35.28 | 7.2 |
| 9.5 | 2.48 | 2.50 | 2.14 | -0.01 | -0.04 | 0.05 | 1.06 | 1.34 | 1.09 | -0.10 | -0.03 | 0.33 | 1.584 | 0.367 | 35.34 | 7.0 |
| 9.6 | 2.43 | 2.56 | 2.24 | 0.05 | -0.03 | 0.08 | 1.07 | 1.42 | 0.96 | -0.07 | -0.07 | 0.32 | 1.594 | 0.361 | 35.09 | 7.1 |
| 9.7 | 2.46 | 2.51 | 2.33 | 0.03 | 0.03 | 0.12 | 1.07 | 1.55 | 0.99 | -0.02 | -0.07 | 0.38 | 1.605 | 0.374 | 36.80 | 7.4 |
| 9.8 | 2.49 | 2.42 | 2.35 | 0.01 | 0.04 | 0.02 | 1.24 | 1.50 | 1.04 | -0.01 | -0.04 | 0.46 | 1.604 | 0.392 | 38.91 | 7.6 |
| 9.9 | 2.24 | 2.50 | 2.36 | -0.01 | 0.04 | -0.10 | 1.31 | 1.51 | 1.08 | -0.01 | 0.00 | 0.43 | 1.592 | 0.409 | 41.04 | 7.7 |
| 10.0 | 2.12 | 2.44 | 2.31 | -0.04 | 0.00 | -0.18 | 1.11 | 1.67 | 1.12 | -0.05 | -0.01 | 0.31 | 1.568 | 0.414 | 41.94 | 7.4 |
| 10.1 | 2.19 | 2.27 | 2.29 | 0.01 | 0.03 | -0.18 | 1.00 | 1.68 | 1.10 | -0.09 | -0.05 | 0.20 | 1.553 | 0.406 | 41.56 | 7.2 |
| 10.2 | 2.24 | 2.10 | 2.25 | 0.05 | 0.07 | -0.10 | 0.95 | 1.59 | 1.11 | -0.06 | -0.01 | 0.09 | 1.535 | 0.395 | 40.86 | 6.9 |
| 10.3 | 2.34 | 2.12 | 2.22 | 0.05 | 0.05 | 0.01 | 0.91 | 1.39 | 1.05 | -0.03 | 0.02 | 0.10 | 1.536 | 0.363 | 37.91 | 6.5 |
| 10.4 | 2.45 | 2.22 | 2.25 | 0.03 | 0.05 | 0.06 | 0.96 | 1.34 | 0.99 | 0.00 | 0.04 | 0.16 | 1.560 | 0.352 | 37.10 | 6.6 |
| 10.5 | 2.44 | 2.30 | 2.29 | -0.01 | 0.00 | 0.03 | 1.06 | 1.37 | 0.96 | -0.02 | 0.04 | 0.20 | 1.573 | 0.358 | 38.13 | 6.8 |
| 10.6 | 2.45 | 2.30 | 2.38 | 0.01 | -0.01 | 0.02 | 1.05 | 1.44 | 0.91 | -0.05 | 0.02 | 0.20 | 1.583 | 0.358 | 38.50 | 7.0 |
| 10.7 | 2.49 | 2.21 | 2.51 | 0.03 | 0.00 | 0.02 | 1.11 | 1.43 | 0.95 | -0.04 | 0.01 | 0.20 | 1.593 | 0.365 | 39.53 | 7.2 |
| 10.8 | 2.48 | 2.27 | 2.59 | 0.04 | 0.00 | 0.02 | 1.13 | 1.33 | 1.07 | -0.02 | 0.01 | 0.22 | 1.607 | 0.366 | 40.07 | 7.3 |
| 10.9 | 2.50 | 2.38 | 2.58 | 0.02 | -0.01 | 0.00 | 1.21 | 1.37 | 1.23 | 0.00 | 0.01 | 0.22 | 1.624 | 0.390 | 43.12 | 7.7 |
| 11.0 | 2.45 | 2.42 | 2.48 | -0.01 | -0.01 | 0.01 | 1.21 | 1.50 | 1.28 | -0.01 | -0.02 | 0.20 | 1.618 | 0.412 | 45.90 | 7.9 |
| 11.1 | 2.48 | 2.32 | 2.45 | 0.00 | 0.02 | 0.02 | 1.25 | 1.59 | 1.29 | -0.04 | -0.02 | 0.26 | 1.612 | 0.427 | 48.00 | 8.0 |
| 11.2 | 2.43 | 2.23 | 2.42 | 0.01 | 0.04 | -0.06 | 1.26 | 1.59 | 1.35 | -0.04 | 0.00 | 0.28 | 1.597 | 0.439 | 49.83 | 8.0 |
| 11.3 | 2.47 | 2.18 | 2.31 | 0.02 | 0.02 | -0.10 | 1.22 | 1.54 | 1.34 | -0.03 | 0.02 | 0.24 | 1.583 | 0.432 | 49.50 | 7.8 |
| 11.4 | 2.55 | 2.17 | 2.32 | 0.00 | 0.01 | -0.14 | 1.28 | 1.50 | 1.26 | -0.01 | 0.03 | 0.22 | 1.590 | 0.423 | 48.91 | 7.8 |
| 11.5 | 2.56 | 2.20 | 2.35 | -0.02 | -0.01 | -0.17 | 1.41 | 1.47 | 1.27 | -0.04 | 0.03 | 0.14 | 1.598 | 0.433 | 50.42 | 7.9 |
| 11.6 | 2.47 | 2.25 | 2.39 | 0.02 | -0.02 | -0.12 | 1.47 | 1.49 | 1.26 | -0.07 | 0.02 | 0.07 | 1.601 | 0.440 | 51.71 | 8.0 |
| 11.7 | 2.43 | 2.23 | 2.41 | 0.04 | -0.01 | -0.07 | 1.45 | 1.55 | 1.32 | -0.03 | -0.01 | 0.03 | 1.600 | 0.451 | 53.50 | 8.1 |
| 11.8 | 2.49 | 2.22 | 2.40 | 0.01 | 0.02 | 0.04 | 1.49 | 1.53 | 1.36 | -0.04 | -0.01 | 0.04 | 1.605 | 0.455 | 54.36 | 8.2 |
| 11.9 | 2.43 | 2.23 | 2.37 | 0.05 | 0.01 | 0.06 | 1.63 | 1.57 | 1.40 | -0.05 | 0.01 | 0.15 | 1.604 | 0.478 | 57.61 | 8.5 |
| 12.0 | 2.33 | 2.22 | 2.34 | 0.06 | 0.00 | 0.01 | 1.64 | 1.60 | 1.38 | 0.00 | 0.00 | 0.18 | 1.591 | 0.484 | 58.85 | 8.4 |
| 12.1 | 2.25 | 2.19 | 2.36 | 0.01 | 0.00 | -0.01 | 1.67 | 1.62 | 1.37 | 0.00 | 0.01 | 0.20 | 1.583 | 0.491 | 60.16 | 8.4 |
| 12.2 | 2.11 | 2.18 | 2.41 | 0.01 | -0.01 | -0.06 | 1.63 | 1.60 | 1.42 | -0.05 | 0.00 | 0.16 | 1.573 | 0.492 | 60.84 | 8.4 |
| 12.3 | 2.08 | 2.23 | 2.37 | 0.05 | 0.01 | -0.02 | 1.46 | 1.66 | 1.48 | -0.04 | -0.02 | 0.13 | 1.570 | 0.489 | 61.02 | 8.3 |
| 12.4 | 2.19 | 2.14 | 2.33 | 0.05 | 0.03 | 0.01 | 1.40 | 1.73 | 1.46 | -0.01 | 0.00 | 0.14 | 1.567 | 0.488 | 61.38 | 8.2 |
| 12.5 | 2.26 | 2.07 | 2.37 | 0.02 | 0.00 | 0.05 | 1.42 | 1.70 | 1.47 | 0.01 | 0.02 | 0.19 | 1.572 | 0.487 | 61.68 | 8.3 |
| 12.6 | 2.31 | 2.09 | 2.34 | 0.01 | -0.01 | 0.02 | 1.47 | 1.67 | 1.53 | -0.02 | 0.01 | 0.25 | 1.578 | 0.494 | 63.02 | 8.4 |
| 12.7 | 2.30 | 2.06 | 2.32 | 0.02 | -0.01 | -0.02 | 1.54 | 1.71 | 1.53 | -0.03 | 0.00 | 0.30 | 1.576 | 0.506 | 65.16 | 8.6 |
| 12.8 | 2.23 | 2.02 | 2.30 | 0.03 | -0.01 | -0.10 | 1.53 | 1.67 | 1.55 | -0.04 | -0.02 | 0.32 | 1.562 | 0.507 | 65.76 | 8.5 |
| 12.9 | 2.30 | 2.06 | 2.30 | 0.04 | 0.02 | -0.15 | 1.45 | 1.67 | 1.52 | -0.03 | -0.01 | 0.28 | 1.569 | 0.493 | 64.44 | 8.4 |
| 13.0 | 2.41 | 2.00 | 2.36 | 0.06 | 0.01 | -0.17 | 1.53 | 1.71 | 1.53 | -0.01 | 0.00 | 0.25 | 1.583 | 0.502 | 66.12 | 8.7 |
| 13.1 | 2.41 | 1.97 | 2.39 | 0.03 | 0.00 | -0.20 | 1.63 | 1.64 | 1.61 | 0.00 | 0.01 | 0.22 | 1.587 | 0.512 | 68.03 | 8.9 |
| 13.5 | 2.26 | 2.10 | 2.18 | 0.02 | 0.10 | -0.25 | 1.78 | 1.68 | 1.78 | -0.05 | 0.00 | 0.19 | 1.578 | 0.554 | 75.74 | 9.3 |
| 14.0 | 2.27 | 2.04 | 2.24 | 0.05 | -0.05 | -0.13 | 1.94 | 1.86 | 1.86 | 0.00 | 0.10 | -0.02 | 1.592 | 0.593 | 84.13 | 10.0 |
| 14.5 | 2.27 | 1.94 | 2.29 | 0.04 | 0.06 | -0.13 | 2.07 | 2.02 | 1.98 | -0.02 | -0.06 | 0.04 | 1.602 | 0.632 | 92.84 | 10.7 |
| 15.0 | 2.44 | 1.72 | 2.45 | 0.01 | 0.03 | -0.17 | 2.71 | 2.16 | 2.61 | 0.11 | -0.11 | 0.03 | 1.663 | 0.750 | 114.03 | 13.1 |
| 15.5 | 1.33 | 1.67 | 1.64 | 0.05 | 0.13 | -0.33 | 2.94 | 2.36 | 3.21 | -0.02 | -0.01 | -0.15 | 1.545 | 0.918 | 144.18 | 15.6 |
| 16.0 | 0.91 | 1.69 | 1.02 | 0.11 | -0.03 | -0.16 | 2.75 | 2.45 | 2.89 | 0.08 | 0.12 | -0.11 | 1.442 | 0.935 | 151.63 | 15.9 |
| 16.5 | 0.83 | 1.01 | 0.57 | -0.09 | -0.09 | 0.10 | 2.32 | 2.55 | 2.45 | 0.07 | 0.03 | -0.24 | 1.299 | 0.939 | 157.04 | 15.8 |
| 17.0 | 0.63 | 0.97 | 0.49 | 0.01 | -0.18 | 0.01 | 2.36 | 2.51 | 2.28 | -0.05 | 0.01 | 0.00 | 1.261 | 0.945 | 162.83 | 16.2 |
| 17.5 | 0.46 | 0.47 | 0.59 | 0.13 | -0.08 | 0.06 | 2.27 | 2.29 | 2.06 | 0.13 | -0.04 | -0.06 | 1.176 | 0.937 | 166.18 | 16.3 |
| 18.0 | 0.23 | 0.24 | 0.36 | -0.09 | 0.09 | -0.05 | 2.08 | 2.24 | 2.12 | 0.14 | -0.09 | -0.14 | 1.104 | 0.972 | 177.34 | 17.8 |
| 18.5 | 0.05 | 0.14 | 0.04 | -0.04 | 0.06 | 0.15 | 1.85 | 2.04 | 2.01 | -0.06 | -0.04 | 0.02 | 1.011 | 0.973 | 182.37 | 19.1 |
| 19.0 | -0.16 | -0.19 | -0.06 | -0.06 | 0.10 | 0.01 | 1.56 | 1.82 | 1.69 | 0.06 | 0.06 | 0.02 | 0.882 | 0.958 | 184.39 | 20.9 |
| 19.5 | -0.06 | -0.20 | -0.18 | -0.03 | -0.01 | -0.03 | 1.36 | 1.46 | 1.43 | 0.03 | 0.05 | -0.04 | 0.799 | 0.885 | 174.99 | 20.5 |
| 20.0 | -0.09 | -0.08 | -0.03 | -0.03 | -0.06 | 0.07 | 1.23 | 1.22 | 1.21 | -0.01 | 0.05 | 0.00 | 0.759 | 0.803 | 162.79 | 18.8 |
| 20.5 | 0.01 | -0.06 | 0.02 | -0.05 | -0.05 | -0.02 | 1.13 | 1.15 | 1.13 | -0.01 | -0.01 | 0.05 | 0.750 | 0.757 | 157.31 | 17.5 |
| 21.0 | 0.02 | -0.04 | 0.02 | 0.01 | 0.01 | -0.01 | 1.00 | 0.99 | 1.02 | -0.01 | -0.04 | -0.02 | 0.709 | 0.709 | 150.84 | 17.2 |
| 21.5 | 0.02 | 0.04 | 0.05 | -0.02 | -0.02 | 0.00 | 0.86 | 0.87 | 0.88 | -0.03 | -0.01 | -0.02 | 0.673 | 0.644 | 140.35 | 16.3 |
| 22.0 | 0.13 | 0.09 | 0.10 | -0.02 | -0.01 | 0.03 | 0.79 | 0.78 | 0.83 | 0.01 | -0.03 | 0.01 | 0.677 | 0.592 | 131.89 | 14.4 |
| 22.5 | 0.13 | 0.11 | 0.14 | 0.00 | 0.01 | -0.01 | 0.69 | 0.70 | 0.72 | -0.01 | -0.01 | 0.00 | 0.648 | 0.543 | 123.73 | 13.9 |
| 23.0 | 0.21 | 0.18 | 0.21 | -0.02 | 0.02 | -0.01 | 0.66 | 0.65 | 0.65 | -0.01 | -0.01 | 0.00 | 0.665 | 0.492 | 114.69 | 11.8 |
| 23.5 | 0.24 | 0.25 | 0.22 | -0.02 | -0.01 | -0.01 | 0.64 | 0.62 | 0.64 | 0.00 | 0.00 | -0.01 | 0.675 | 0.470 | 111.84 | 10.8 |
| 24.0 | 0.27 | 0.24 | 0.26 | 0.01 | 0.02 | -0.02 | 0.60 | 0.60 | 0.63 | -0.01 | -0.03 | 0.01 | 0.677 | 0.449 | 109.26 | 10.2 |
| 24.5 | 0.32 | 0.26 | 0.31 | 0.01 | 0.02 | 0.00 | 0.57 | 0.59 | 0.61 | 0.00 | -0.01 | 0.00 | 0.692 | 0.427 | 105.95 | 9.1 |
| 25.0 | 0.32 | 0.28 | 0.30 | 0.00 | 0.01 | -0.04 | 0.58 | 0.59 | 0.60 | 0.00 | 0.00 | -0.02 | 0.692 | 0.425 | 107.81 | 9.1 |

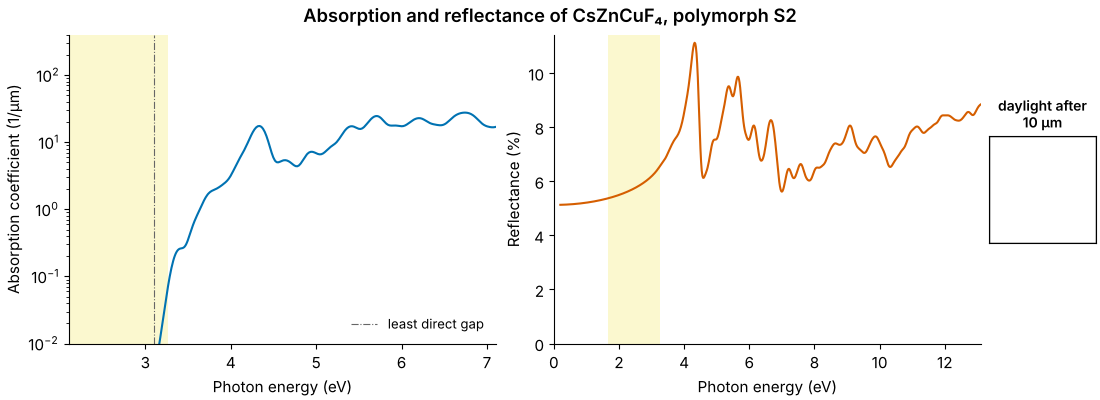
The absorption coefficient of the mean permittivity (left), and the reflectance face on as a mean over polarisations, smoothed by 0.05 eV (middle), moved up by 1.43 eV to HSE06's gap. Yellow marks the visible range. The square is the colour of daylight after 10 µm of the crystal, with no loss to reflection.

Daylight that has passed 10 µm of the crystal has the CIELAB coordinates L* 100, a* 0, b* 0, which is colourless. With no shift it has L* 26, a* 54, b* 45, which is dark red. Daylight and the eye are the CIE's standards, D65 and the observer of 1931. Excitons, which are left out, absorb below the gap, and so could colour it.

These are the most prominent peaks of the mean ε₂ between bands below 13 eV, after smoothing by 0.1 eV. The shares are those of the transitions within 0.25 eV of each, by the shells on which they start and end.

| Energy (eV) | ε₂ | Largest shares |
| --- | --- | --- |
| 4.30 | 1.04 | Cu d → Cu d 31%, Cu d → F p 19% and Cu d → Cu s 13% |
| 5.68 | 1.25 | Cu d → Cu d 19%, Cu d → F p 17% and Cu d → Cu p 17% |
| 6.70 | 1.18 | Cu d → Cu p 17%, Cu d → F p 14% and Cu d → Cs d 12% |
| 9.96 | 1.29 | F p → F p 10%, F p → Zn s 9% and Cu d → Cs d 8% |

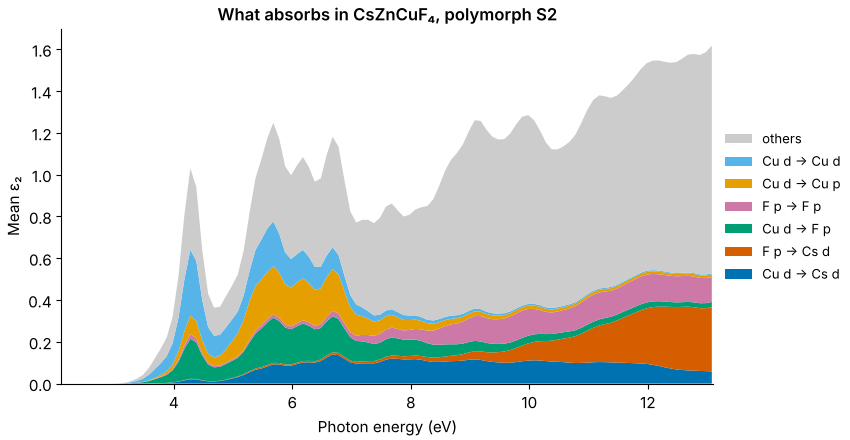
The mean ε₂, moved up by 1.43 eV to HSE06's gap, smoothed by 0.1 eV and split by the shells on which its transitions start and end. The shares are those at the coarser mesh's points, by the states' weights in the atoms' spheres.

#### Energy loss and films

A fast electron loses energy in proportion to −Im(1/ε), which peaks at a plasmon, where ε₁ passes through zero. A peak at which ε₁ stays far from zero comes from transitions between bands, and the main plasmon can lie above the range shown. Local fields, which are left out, move such peaks, and transitions above 30 eV count here only by their static part.

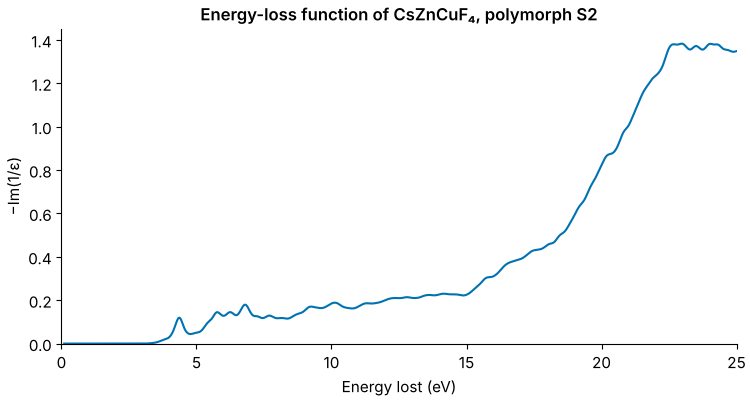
The loss function of the mean permittivity, as fast electrons would see it at small angles, moved up by 1.43 eV to HSE06's gap, smoothed by 0.1 eV.

A free-standing film of thickness d passes the share |(1 − r²) e^(iδ) / (1 − r² e^(2iδ))|² of the light, with r = (√ε − 1)/(√ε + 1) and δ = 2π √ε d/λ. The table gives it in %, for the mean permittivity.

| Wavelength (nm) | 50 nm | 200 nm | 1000 nm |
| --- | --- | --- | --- |
| 193 | 38.4 | 2.4 | 0.0 |
| 248 | 60.7 | 22.3 | 0.1 |
| 355 | 74.4 | 91.8 | 60.0 |
| 405 | 79.1 | 81.4 | 88.6 |
| 486 | 83.5 | 83.1 | 86.8 |
| 589 | 87.5 | 97.8 | 80.1 |
| 656 | 89.4 | 99.9 | 98.0 |
| 1064 | 95.4 | 82.5 | 100.0 |
| 1550 | 97.7 | 82.5 | 99.4 |
| 2500 | 99.1 | 89.5 | 88.6 |

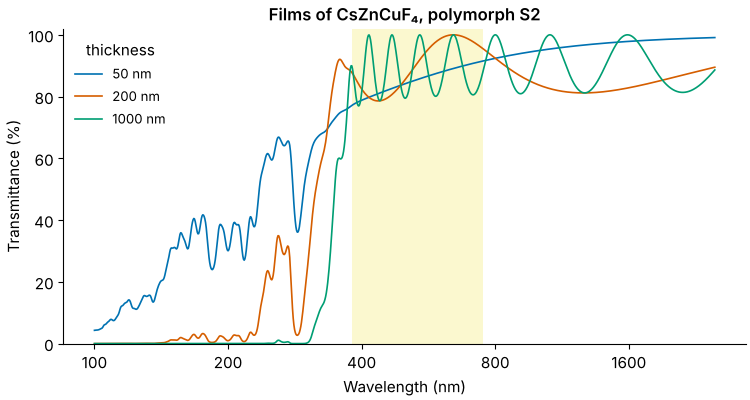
The transmittance of free-standing films of fine grains, with their interference fringes, moved up by 1.43 eV to HSE06's gap. Yellow marks the visible range.

#### Refractive index

Under the gap the principal indices are the roots of the tensor's eigenvalues, and the birefringence is the greatest less the least. The lattice's part, which lowers the index in the infrared, is left out.

| Wavelength (nm) | Least | Middle | Greatest | Mean | Birefringence |
| --- | --- | --- | --- | --- | --- |
| 486 | 1.561 | 1.644 | 1.694 | 1.633 | 0.133 |
| 589 | 1.553 | 1.627 | 1.666 | 1.615 | 0.113 |
| 656 | 1.549 | 1.621 | 1.656 | 1.609 | 0.107 |
| 1064 | 1.541 | 1.606 | 1.633 | 1.593 | 0.093 |
| 1550 | 1.538 | 1.601 | 1.627 | 1.589 | 0.089 |
| 2500 | 1.537 | 1.599 | 1.624 | 1.586 | 0.087 |
| 5000 | 1.536 | 1.598 | 1.622 | 1.585 | 0.086 |

The Abbe number is (n₅₈₉ − 1)/(n₄₈₆ − n₆₅₆) = 0.6151/0.02453 = 25. Infrared phonons and excitons, which are missing, would both lower it.

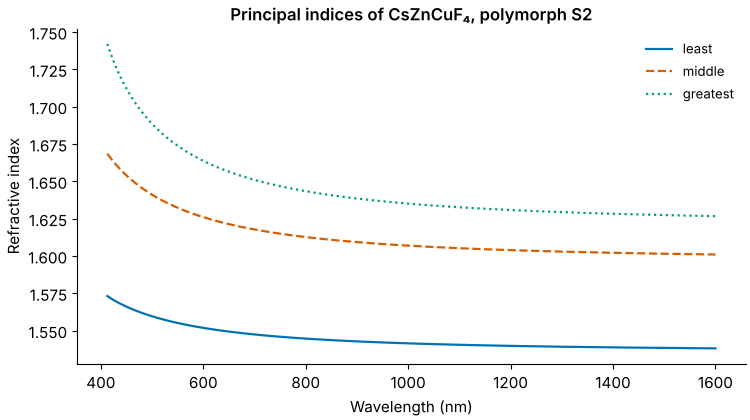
The three principal refractive indices where the crystal doesn't absorb by direct transitions, moved up by 1.43 eV to HSE06's gap. The lattice's part is left out.

Up to 2.33 eV the mean permittivity fits Sellmeier's form n² = 1.9431 + 0.5704 λ²/(λ² − 0.05060), with λ in µm, and misses by 4.8e-05 as a root mean square. From it come the group index, n − λ dn/dλ, and the dispersion of the group velocity, λ³/(2πc²) d²n/dλ². The lattice's part, which turns the dispersion negative in the infrared, is left out.

| Wavelength (nm) | Index | Group index | Dispersion (fs²/mm) |
| --- | --- | --- | --- |
| 589 | 1.616 | 1.686 | 268 |
| 656 | 1.609 | 1.663 | 218 |
| 1064 | 1.594 | 1.611 | 105 |
| 1550 | 1.589 | 1.597 | 67 |
| 2500 | 1.587 | 1.590 | 40 |

#### Excitons

The band structure's run gave the edges' curvatures along x, y and z, as inverse masses in units of the free electron's: 0.021, 0.147, -0.010 for holes and 0.850, 1.344, 0.588 for electrons. Their means are 0.053 and 0.927, so the reduced mass is μ = 1/(0.053 + 0.927) = 1.020. With the electronic permittivity ε = 2.51, the hydrogen model binds an exciton by 13.606 eV × μ/ε² = 2198 meV, at a radius of 0.529 Å × ε/μ = 1.3 Å. That radius is under 8 Å, the least at which the model is trusted here, so the number only says that the exciton is tightly bound.

#### As a solar absorber

A film of thickness d with a mirror behind it absorbs the share 1 − exp(−2αd) of each energy in the standard spectrum AM1.5G (ASTM G173, 1000 W/m²), which gives its short-circuit current J. Its dark current is taken as the emission of a perfect absorber with its gap of 3.1047 eV, without spin–orbit coupling, at 300 K: J₀ = 2πq (kT)³ (x² + 2x + 2) exp(−x)/(h³c²) = 2.80e-46 mA/cm², with q the electron's charge and x the gap over kT. So a weak edge lowers the current, and isn't allowed to raise the open-circuit voltage, V = kT ln(J/J₀ + 1)/q. The efficiency is the greatest power on the diode's curve, J × V × the fill factor, over the sunlight's. All the sunlight above the gap would give 1.3 mA/cm² and 3.4%, which is Shockley and Queisser's limit. Defects, reflection and transport are left out.

| Thickness (nm) | J (mA/cm²) | Share of the light above the gap (%) | V (V) | Fill factor | Efficiency (%) |
| --- | --- | --- | --- | --- | --- |
| 50 | 0.06 | 5 | 2.640 | 0.945 | 0.2 |
| 100 | 0.12 | 9 | 2.656 | 0.946 | 0.3 |
| 200 | 0.21 | 16 | 2.671 | 0.946 | 0.5 |
| 500 | 0.39 | 29 | 2.687 | 0.946 | 1.0 |
| 1000 | 0.55 | 41 | 2.696 | 0.946 | 1.4 |
| 2000 | 0.71 | 53 | 2.703 | 0.946 | 1.8 |
| 5000 | 0.91 | 68 | 2.709 | 0.946 | 2.3 |

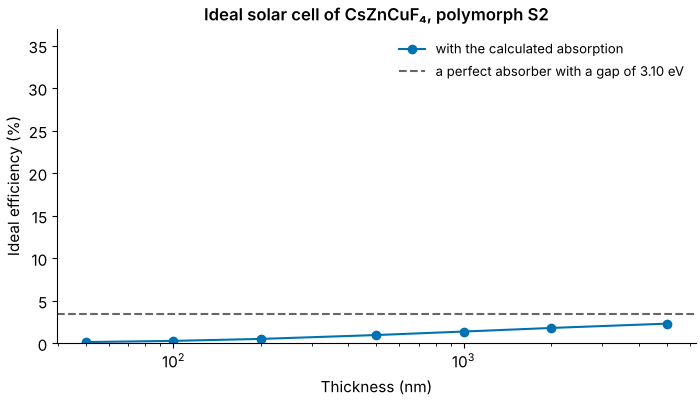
An ideal solar cell's efficiency against the film's thickness, with two passes of the light and a perfect absorber's dark current.

#### Error bars

Each value was found again from the coarser mesh's spectrum, and with the gap raised by its own error bar. Its error bar is the root of the sum of the two changes' squares. That covers the sampling of the Brillouin zone alone, and not along a₃, where both meshes have the same count. The last column has each value with r²SCAN+rVV10's own gap, and so shows how much it hangs on the functional. Neither covers excitons, local fields or the lattice's motion.

|  | Finer mesh | Coarser mesh | Gap raised by its error bar | ± | With no shift |
| --- | --- | --- | --- | --- | --- |
| Mean electronic permittivity after the shift | 2.513 | 2.514 | 2.513 | 0.000 | 2.776 |
| Least principal permittivity | 2.359 | 2.360 | 2.359 | 0.001 | 2.544 |
| Greatest principal permittivity | 2.630 | 2.629 | 2.629 | 0.001 | 2.963 |
| Mean index at 589 nm | 1.6151 | 1.6151 | 1.6151 | 0.0001 | – |
| Birefringence at 589 nm without local fields | 0.1132 | 0.1125 | 0.1131 | 0.0007 | – |
| Abbe number | 25.1 | 25.1 | 25.1 | 0.1 | – |
| Energy at which absorption first reaches 1 per µm (eV) | 3.638 | 3.678 | 3.639 | 0.040 | 2.298 |
| Absorption 0.5 eV above the least direct gap (1/µm) | 0.81 | 0.34 | 0.81 | 0.48 | 0.48 |
| Absorption 1 eV above the least direct gap (1/µm) | 5.77 | 6.20 | 5.77 | 0.43 | 3.69 |
| Ideal solar efficiency of a 500 nm film (%) | 0.98 | 0.92 | 0.98 | 0.06 | 12.71 |
| Ideal solar efficiency of a 2 µm film (%) | 1.81 | 1.84 | 1.81 | 0.03 | 18.40 |
| Solar limit of a perfect absorber with the same gap (%) | 3.43 | 3.43 | 3.42 | 0.01 | 29.43 |
| Reflectance at 589 nm (%) | 5.54 | 5.54 | 5.54 | 0.00 | 7.70 |

The error bar of HSE06's gaps is the 0.0013 eV between its two meshes, and covers the mesh alone.

#### Limits

The shift rests on HSE06. Another hybrid can give another gap, which the error bars don't cover.

The exciton's radius is too small for the hydrogen model, so its binding is only a rough size.

Local fields differ between the axes, so they can change the birefringence by far more than its error bar here. A self-consistent response to a field includes them, and this spectrum doesn't.

Gaussians at a few k-points give the absorption just above the edge as separate bumps, and what they spill under the least direct gap is cut from ε₂ but kept in ε₁. So the onset and any thin film's efficiency are rough.



Further known sources of error: the limited number of empty bands.

## Carrier masses of CsZnCuF4 (S2)

The bands are VASP's, in r²SCAN, with a Hubbard U where the polymorph has one.

The values are those of state S2, which stands for the polymorph.

### The bands

The cell, in Å, is the one relaxed in r²SCAN+rVV10, with 56 atoms. Tensors below are in its Cartesian frame, directions in square brackets are the nearest short multiples of its vectors, within 8°, and k-points are fractions of its reciprocal vectors.

```
    6.1974     0.0443    -0.0066
    0.4409     7.2029     0.0782
    0.5571     0.6778    20.2693
```

The density was found in r²SCAN without spin–orbit coupling, in VASP, with plane waves to 500 eV on a 4×4×2 mesh. rVV10, which serves the forces, is left out.

VASP printed these iterations, with the energy, its change and the residuals:

```
       N       E                     dE             d eps       ncg     rms          rms(c)
DAV:   1    -0.601259769783E+03   -0.60126E+03   -0.12894E+01 16770   0.242E+01    0.123E+01
DAV:   2    -0.601244502054E+03    0.15268E-01   -0.11380E+01 16320   0.340E+01    0.125E+01
DAV:   3    -0.600201501291E+03    0.10430E+01   -0.30724E+00 14535   0.134E+01    0.325E+00
DAV:   4    -0.600217283141E+03   -0.15782E-01   -0.60521E-01 19305   0.413E+00    0.209E+00
DAV:   5    -0.600224296117E+03   -0.70130E-02   -0.97361E-02 18840   0.205E+00    0.151E+00
DAV:   6    -0.600221648055E+03    0.26481E-02   -0.63669E-02 18405   0.171E+00    0.667E-01
DAV:   7    -0.600219821840E+03    0.18262E-02   -0.20261E-02 16275   0.882E-01    0.460E-01
DAV:   8    -0.600220351900E+03   -0.53006E-03   -0.69445E-03 18570   0.341E-01    0.393E-01
DAV:   9    -0.600220044418E+03    0.30748E-03   -0.23127E-03 13605   0.412E-01    0.912E-02
DAV:  10    -0.600220021768E+03    0.22650E-04   -0.61902E-04 10380   0.187E-01    0.439E-02
DAV:  11    -0.600220072029E+03   -0.50261E-04   -0.12705E-04  8910   0.111E-01    0.379E-02
DAV:  12    -0.600220046748E+03    0.25281E-04   -0.56088E-05  7800   0.106E-01    0.123E-02
DAV:  13    -0.600220049280E+03   -0.25323E-05   -0.29298E-05  7800   0.757E-02
   1 F= -.60022005E+03 E0= -.60022005E+03  d E =-.242147E-16
```

Transport needs the bands' slopes within a few kT of each edge, which a uniform mesh smooths over where a valley is narrow. So the levels were found on an 8×6×2 mesh, and its spacing was then halved, up to three times, wherever a band bends sharply near an edge. That gave 87 distinct k-points, 52 of them on the uniform mesh. 20 valence and 4 conduction bands come within 1.2 eV of the edges, and BoltzTraP2 fitted each by a Fourier series that reaches 91 Å in real space. The density, the levels and the fit took 6320 s on 60 CPUs (Intel Xeon).

These are the levels in eV that VASP returned at those k-points, beginning with the nearest to either edge. V1 is the highest valence level and C1 the lowest conduction level.

| k | V3 | V2 | V1 | C1 | C2 | C3 |
| --- | --- | --- | --- | --- | --- | --- |
| (0, 0, 0.5) | 2.2144 | 2.3392 | 2.4094 | 4.1310 | 4.2710 | 4.9677 |
| (0, 0, 0) | 2.2143 | 2.3393 | 2.4091 | 4.1048 | 4.3175 | 4.8898 |
| (0, 0, 0.25) | 2.2144 | 2.3392 | 2.4092 | 4.1164 | 4.2953 | 4.9237 |
| (0.062, 0, 0.5) | 2.2127 | 2.3386 | 2.4091 | 4.1423 | 4.2858 | 4.9780 |
| (0.062, 0, 0.25) | 2.2127 | 2.3386 | 2.4090 | 4.1277 | 4.3106 | 4.9335 |
| (0.062, 0, −0.25) | 2.2127 | 2.3386 | 2.4090 | 4.1296 | 4.3070 | 4.9397 |
| (0.062, 0, 0) | 2.2126 | 2.3387 | 2.4088 | 4.1176 | 4.3299 | 4.9043 |
| (0.125, 0, 0.5) | 2.2076 | 2.3370 | 2.4084 | 4.1755 | 4.3294 | 5.0077 |
| (0.125, 0, −0.25) | 2.2075 | 2.3371 | 2.4083 | 4.1659 | 4.3455 | 4.9790 |
| (0.125, 0, 0.25) | 2.2075 | 2.3371 | 2.4082 | 4.1625 | 4.3519 | 4.9681 |
| (0.125, 0, 0) | 2.2075 | 2.3372 | 2.4081 | 4.1548 | 4.3668 | 4.9457 |
| (0.188, 0, 0.5) | 2.1988 | 2.3351 | 2.4072 | 4.2287 | 4.3991 | 5.0503 |
| (0.188, 0, −0.25) | 2.1987 | 2.3352 | 2.4071 | 4.2226 | 4.4098 | 5.0340 |
| (0.188, 0, 0.25) | 2.1987 | 2.3352 | 2.4070 | 4.2186 | 4.4175 | 5.0214 |
| (0.188, 0, 0) | 2.1987 | 2.3352 | 2.4069 | 4.2134 | 4.4276 | 5.0074 |
| (0, 0.083, 0.5) | 2.2097 | 2.3398 | 2.4065 | 4.1546 | 4.2979 | 4.9829 |
| (0, 0.083, 0.25) | 2.2096 | 2.3398 | 2.4064 | 4.1459 | 4.3121 | 4.9566 |
| (0, 0.083, −0.25) | 2.2096 | 2.3399 | 2.4064 | 4.1378 | 4.3269 | 4.9331 |
| (0.062, 0.083, 0.5) | 2.2073 | 2.3364 | 2.4063 | 4.1651 | 4.3063 | 4.9925 |
| (0.062, −0.083, 0.5) | 2.2086 | 2.3417 | 2.4063 | 4.1664 | 4.3185 | 4.9936 |
| (0, 0.083, 0) | 2.2096 | 2.3399 | 2.4062 | 4.1312 | 4.3395 | 4.9139 |
| (0.062, 0.083, −0.25) | 2.2073 | 2.3366 | 2.4062 | 4.1493 | 4.3333 | 4.9462 |
| (0.062, −0.083, −0.25) | 2.2085 | 2.3418 | 2.4062 | 4.1598 | 4.3294 | 4.9733 |
| (0.062, 0.083, 0.25) | 2.2073 | 2.3365 | 2.4061 | 4.1554 | 4.3223 | 4.9629 |
| (0.062, −0.083, 0.25) | 2.2086 | 2.3418 | 2.4061 | 4.1506 | 4.3464 | 4.9460 |
| (0.062, 0.083, 0) | 2.2072 | 2.3367 | 2.4060 | 4.1418 | 4.3476 | 4.9242 |
| (0.062, −0.083, 0) | 2.2085 | 2.3418 | 2.4060 | 4.1456 | 4.3562 | 4.9310 |
| (0.125, 0.083, 0.5) | 2.2016 | 2.3324 | 2.4056 | 4.1972 | 4.3430 | 5.0205 |
| (0.25, 0, 0.5) | 2.1863 | 2.3334 | 2.4055 | 4.2993 | 4.4911 | 5.0826 |
| (0.125, 0.083, −0.25) | 2.2015 | 2.3325 | 2.4055 | 4.1840 | 4.3653 | 4.9833 |
| (0.125, −0.083, 0.5) | 2.2040 | 2.3423 | 2.4054 | 4.1999 | 4.3669 | 5.0233 |
| (0.125, −0.083, −0.25) | 2.2039 | 2.3423 | 2.4054 | 4.1959 | 4.3739 | 5.0103 |
| (0.25, 0, 0) | 2.1862 | 2.3335 | 2.4053 | 4.2894 | 4.5105 | 5.0671 |
| (0.125, 0.083, 0) | 2.2014 | 2.3326 | 2.4053 | 4.1764 | 4.3798 | 4.9607 |
| (0.125, 0.083, 0.25) | 2.2015 | 2.3325 | 2.4053 | 4.1878 | 4.3588 | 4.9917 |
| (0.125, −0.083, 0.25) | 2.2039 | 2.3424 | 2.4053 | 4.1868 | 4.3910 | 4.9833 |
| (0.125, −0.083, 0) | 2.2039 | 2.3424 | 2.4052 | 4.1835 | 4.3975 | 4.9732 |
| (0.188, 0.083, 0.5) | 2.1923 | 2.3285 | 2.4045 | 4.2488 | 4.4059 | 5.0594 |
| (0.188, 0.083, −0.25) | 2.1922 | 2.3286 | 2.4045 | 4.2393 | 4.4223 | 5.0366 |
| (0.188, 0.083, 0) | 2.1922 | 2.3287 | 2.4042 | 4.2325 | 4.4354 | 5.0169 |
| (0.188, 0.083, 0.25) | 2.1922 | 2.3286 | 2.4042 | 4.2409 | 4.4198 | 5.0372 |
| (0.375, 0, 0) | 2.1510 | 2.3318 | 2.4015 | 4.4774 | 4.7250 | 4.9451 |
| (0.375, 0, 0.5) | 2.1510 | 2.3318 | 2.4015 | 4.4803 | 4.7187 | 4.9453 |
| (0.5, 0, 0) | 2.1206 | 2.3316 | 2.3997 | 4.6604 | 4.7475 | 4.8907 |
| (0.5, 0, 0.5) | 2.1206 | 2.3317 | 2.3996 | 4.6605 | 4.7490 | 4.8896 |
| (0, 0.167, 0.5) | 2.1968 | 2.3414 | 2.3987 | 4.2246 | 4.3758 | 5.0248 |
| (0, 0.167, 0) | 2.1967 | 2.3416 | 2.3984 | 4.2079 | 4.4058 | 4.9765 |
| (0.125, 0.167, 0.5) | 2.1876 | 2.3298 | 2.3976 | 4.2634 | 4.4062 | 5.0559 |
| (0.125, 0.167, 0) | 2.1874 | 2.3301 | 2.3973 | 4.2467 | 4.4356 | 5.0114 |
| (0.125, −0.167, 0.5) | 2.1918 | 2.3470 | 2.3973 | 4.2702 | 4.4520 | 5.0622 |
| (0.125, −0.167, 0) | 2.1918 | 2.3471 | 2.3971 | 4.2600 | 4.4718 | 5.0311 |
| (0.25, 0.167, 0) | 2.1644 | 2.3196 | 2.3952 | 4.3652 | 4.5546 | 5.0859 |
| (0.25, 0.167, 0.5) | 2.1645 | 2.3195 | 2.3952 | 4.3755 | 4.5359 | 5.0941 |
| (0.25, −0.167, 0.5) | 2.1712 | 2.3448 | 2.3938 | 4.3897 | 4.6172 | 5.1064 |
| (0.25, −0.167, 0) | 2.1712 | 2.3448 | 2.3937 | 4.3862 | 4.6254 | 5.1038 |
| (0.375, 0.167, 0) | 2.1290 | 2.3177 | 2.3927 | 4.5344 | 4.7447 | 4.9580 |
| (0.375, 0.167, 0.5) | 2.1291 | 2.3178 | 2.3925 | 4.5383 | 4.7369 | 4.9580 |
| (0.375, −0.167, 0) | 2.1358 | 2.3361 | 2.3910 | 4.5566 | 4.8256 | 4.9561 |
| (0.375, −0.167, 0.5) | 2.1358 | 2.3361 | 2.3909 | 4.5572 | 4.8237 | 4.9566 |
| (0.5, 0.167, 0) | 2.1020 | 2.3249 | 2.3908 | 4.7036 | 4.7899 | 4.9238 |
| (0.5, 0.167, 0.5) | 2.1020 | 2.3250 | 2.3906 | 4.7038 | 4.7909 | 4.9228 |
| (0, 0.333, 0.5) | 2.1619 | 2.3468 | 2.3762 | 4.4806 | 4.6469 | 5.0927 |
| (0, 0.333, 0) | 2.1618 | 2.3469 | 2.3761 | 4.4764 | 4.6566 | 5.0819 |
| (0.125, 0.333, 0) | 2.1517 | 2.3334 | 2.3749 | 4.4987 | 4.6619 | 5.0990 |
| (0.125, 0.333, 0.5) | 2.1518 | 2.3334 | 2.3748 | 4.5045 | 4.6499 | 5.1093 |
| (0.125, −0.333, 0.5) | 2.1562 | 2.3510 | 2.3741 | 4.5209 | 4.7230 | 5.1080 |
| (0.125, −0.333, 0) | 2.1562 | 2.3511 | 2.3739 | 4.5194 | 4.7282 | 5.1032 |
| (0.25, 0.333, 0) | 2.1273 | 2.3188 | 2.3717 | 4.5789 | 4.7407 | 5.0953 |
| (0.25, 0.333, 0.5) | 2.1275 | 2.3188 | 2.3715 | 4.5836 | 4.7311 | 5.0959 |
| (0.25, −0.333, 0.5) | 2.1343 | 2.3444 | 2.3697 | 4.6117 | 4.8527 | 5.0964 |
| (0.25, −0.333, 0) | 2.1344 | 2.3445 | 2.3696 | 4.6118 | 4.8546 | 5.0968 |
| (0.375, 0.333, 0) | 2.0917 | 2.3124 | 2.3685 | 4.6920 | 4.8753 | 4.9838 |
| (0.375, 0.333, 0.5) | 2.0919 | 2.3124 | 2.3683 | 4.6942 | 4.8702 | 4.9839 |
| (0.375, −0.333, 0) | 2.0986 | 2.3306 | 2.3668 | 4.7251 | 4.9764 | 4.9822 |
| (0.375, −0.333, 0.5) | 2.0986 | 2.3305 | 2.3668 | 4.7247 | 4.9736 | 4.9856 |
| (0.5, 0.333, 0) | 2.0646 | 2.3174 | 2.3666 | 4.8000 | 4.8815 | 5.0079 |
| (0.5, 0.333, 0.5) | 2.0647 | 2.3174 | 2.3665 | 4.8002 | 4.8817 | 5.0077 |
| (0, 0.5, 0) | 2.1446 | 2.3504 | 2.3639 | 4.7064 | 4.8951 | 5.0083 |
| (0, 0.5, 0.5) | 2.1447 | 2.3505 | 2.3637 | 4.7098 | 4.8764 | 5.0224 |
| (0.125, 0.5, 0) | 2.1362 | 2.3451 | 2.3619 | 4.7208 | 4.9096 | 5.0361 |
| (0.125, 0.5, 0.5) | 2.1363 | 2.3452 | 2.3617 | 4.7236 | 4.8955 | 5.0452 |
| (0.25, 0.5, 0) | 2.1123 | 2.3340 | 2.3562 | 4.7593 | 4.9544 | 5.0628 |
| (0.25, 0.5, 0.5) | 2.1124 | 2.3339 | 2.3561 | 4.7608 | 4.9480 | 5.0634 |
| (0.375, 0.5, 0.5) | 2.0767 | 2.3238 | 2.3502 | 4.8131 | 4.9903 | 5.0217 |
| (0.375, 0.5, 0) | 2.0765 | 2.3241 | 2.3501 | 4.8127 | 4.9909 | 5.0228 |
| (0.5, 0.5, 0.5) | 2.0460 | 2.3199 | 2.3479 | 4.8553 | 4.9314 | 5.0700 |
| (0.5, 0.5, 0) | 2.0458 | 2.3202 | 2.3477 | 4.8554 | 4.9314 | 5.0694 |

BoltzTraP2 returned 2.4094 eV for the valence band's top and 4.1048 eV for the conduction band's bottom. Their difference is a gap of 1.695 eV, against 1.675 eV in the run that relaxed the cell, which had rVV10 and other settings. A semilocal gap is too narrow, and a hybrid functional widens it by mixing in exact exchange. In separate runs in our DFT code, the dielectric-dependent hybrid of r²SCAN made this state's gap 3.506 eV wider than r²SCAN did, so for transport the two sides were moved that much further apart. That matters only for carriers that heat excites across it, and leaves the masses as they are.

A series can swing between its points, so 24 further k-points beside the edges were calculated and kept out of the fit:

| k | V1 calculated | V1 fitted | C1 calculated | C1 fitted |
| --- | --- | --- | --- | --- |
| (0.005, 0.012, −0.015) | 2.4090 | 2.4090 | 4.1054 | 4.1054 |
| (−0.014, 0.009, 0.079) | 2.4091 | 2.4091 | 4.1073 | 4.1074 |
| (0.035, −0.032, 0.048) | 2.4086 | 2.4086 | 4.1131 | 4.1129 |
| (−0.028, −0.059, 0.205) | 2.4077 | 2.4077 | 4.1256 | 4.1250 |
| (0.005, 0.012, 0.486) | 2.4093 | 2.4093 | 4.1315 | 4.1315 |
| (−0.014, 0.009, −0.421) | 2.4093 | 2.4093 | 4.1295 | 4.1296 |
| (0.035, −0.032, −0.452) | 2.4089 | 2.4089 | 4.1383 | 4.1381 |
| (−0.028, −0.059, −0.295) | 2.4078 | 2.4078 | 4.1373 | 4.1374 |
| (0.005, 0.178, −0.015) | 2.3969 | 2.3970 | 4.2218 | 4.2216 |
| (−0.014, 0.175, 0.079) | 2.3973 | 2.3974 | 4.2237 | 4.2219 |
| (0.035, 0.135, 0.048) | 2.4017 | 2.4018 | 4.1770 | 4.1769 |
| (−0.028, 0.108, 0.205) | 2.4044 | 2.4045 | 4.1640 | 4.1637 |
| (0.13, 0.012, −0.015) | 2.4080 | 2.4080 | 4.1592 | 4.1591 |
| (0.111, 0.009, 0.079) | 2.4083 | 2.4083 | 4.1449 | 4.1450 |
| (0.16, −0.032, 0.048) | 2.4070 | 2.4070 | 4.1904 | 4.1903 |
| (0.097, −0.059, 0.205) | 2.4072 | 2.4071 | 4.1530 | 4.1524 |
| (0.13, 0.012, 0.486) | 2.4083 | 2.4083 | 4.1794 | 4.1794 |
| (0.111, 0.009, −0.421) | 2.4086 | 2.4086 | 4.1654 | 4.1653 |
| (0.16, −0.032, −0.452) | 2.4073 | 2.4073 | 4.2079 | 4.2078 |
| (0.097, −0.059, −0.295) | 2.4073 | 2.4073 | 4.1660 | 4.1660 |
| (0.255, 0.012, −0.015) | 2.4051 | 2.4051 | 4.2964 | 4.2957 |
| (0.236, 0.009, 0.079) | 2.4057 | 2.4057 | 4.2704 | 4.2709 |
| (0.285, −0.032, 0.048) | 2.4035 | 2.4036 | 4.3433 | 4.3394 |
| (0.222, −0.059, 0.205) | 2.4044 | 2.4044 | 4.2687 | 4.2703 |

Over all the bands, weighted by how near each level is to its edge, the root mean square miss is 0.4 meV. The series doesn't overshoot the calculated edges.

### Valleys and band edges

A valley is a minimum of a band's distance from the gap. Minima with a barrier of under 15 meV between them count as one valley, which is placed at a point of symmetry if it holds one, and its depth is that of its lowest point. These lie within 0.3 eV of their edge. Copies are those that symmetry makes, less any that are joined in that way, and more copies or bands hold more carriers at the same energy.

| Carriers | k | Depth (eV) | Copies | Bands |
| --- | --- | --- | --- | --- |
| holes | (0, 0, 0.5) | 0.000 | 1 | 1 |
| holes | (0, 0.5, 0.5) | 0.058 | 1 | 1 |
| holes | (0, 0, 0.5) | 0.195 | 1 | 1 |
| electrons | (0, 0, 0) | 0.000 | 1 | 1 |
| electrons | (0, 0, 0.5) | 0.166 | 1 | 1 |

The highest valence band is 0.06 eV wide among the calculated points, and the lowest conduction band 0.75 eV.

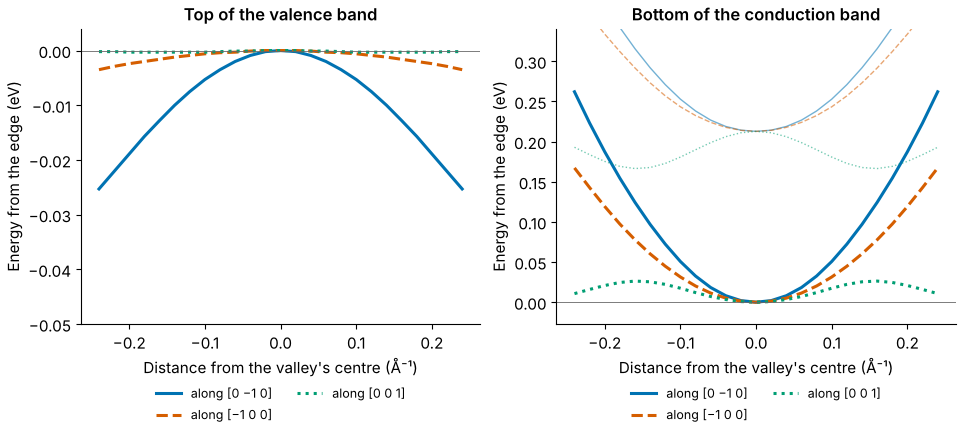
The interpolated bands of CsZnCuF4 (S2) near each edge, in r²SCAN, along the three principal axes of that side's conductivity. Thick lines are the band at the edge, and thin ones any of the next three that come into view. The two panels have their own scales.

The band at the holes' edge, in eV from that edge, through k = (0, 0, 0.5):

| Distance (Å⁻¹) | Along [0 −1 0] | Along [−1 0 0] | Along [0 0 1] |
| --- | --- | --- | --- |
| −0.24 | −0.0253 | −0.0035 | −0.0002 |
| −0.22 | −0.0221 | −0.0029 | −0.0002 |
| −0.20 | −0.0189 | −0.0024 | −0.0003 |
| −0.18 | −0.0157 | −0.0020 | −0.0003 |
| −0.16 | −0.0128 | −0.0016 | −0.0003 |
| −0.14 | −0.0100 | −0.0012 | −0.0003 |
| −0.12 | −0.0075 | −0.0009 | −0.0003 |
| −0.10 | −0.0053 | −0.0006 | −0.0003 |
| −0.08 | −0.0035 | −0.0004 | −0.0002 |
| −0.06 | −0.0020 | −0.0003 | −0.0001 |
| −0.04 | −0.0009 | −0.0001 | −0.0001 |
| −0.02 | −0.0002 | 0.0000 | 0.0000 |
| 0.00 | 0.0000 | 0.0000 | 0.0000 |
| 0.02 | −0.0002 | 0.0000 | 0.0000 |
| 0.04 | −0.0009 | −0.0001 | −0.0001 |
| 0.06 | −0.0020 | −0.0003 | −0.0001 |
| 0.08 | −0.0035 | −0.0004 | −0.0002 |
| 0.10 | −0.0053 | −0.0006 | −0.0003 |
| 0.12 | −0.0075 | −0.0009 | −0.0003 |
| 0.14 | −0.0100 | −0.0012 | −0.0003 |
| 0.16 | −0.0128 | −0.0016 | −0.0003 |
| 0.18 | −0.0157 | −0.0020 | −0.0003 |
| 0.20 | −0.0189 | −0.0024 | −0.0003 |
| 0.22 | −0.0221 | −0.0029 | −0.0002 |
| 0.24 | −0.0253 | −0.0035 | −0.0002 |

Its rise is its mean move away from the gap at ±0.04 Å⁻¹, and a parabola has m/mₑ = 3.81 eV Å² × k² over that rise. These masses are the fitted series' at this one point, and the next section's average over all the warm carriers.

| Along | Rise (meV) | Mass (mₑ) |
| --- | --- | --- |
| [0 −1 0] | 0.90 | 6.8 |
| [−1 0 0] | 0.10 | flat |
| [0 0 1] | 0.10 | flat |

The band at the electrons' edge, in eV from that edge, through k = (0, 0, 0):

| Distance (Å⁻¹) | Along [0 −1 0] | Along [−1 0 0] | Along [0 0 1] |
| --- | --- | --- | --- |
| −0.24 | 0.2620 | 0.1672 | 0.0107 |
| −0.22 | 0.2231 | 0.1427 | 0.0159 |
| −0.20 | 0.1873 | 0.1192 | 0.0208 |
| −0.18 | 0.1544 | 0.0973 | 0.0246 |
| −0.16 | 0.1243 | 0.0777 | 0.0263 |
| −0.14 | 0.0969 | 0.0602 | 0.0254 |
| −0.12 | 0.0723 | 0.0448 | 0.0222 |
| −0.10 | 0.0507 | 0.0314 | 0.0174 |
| −0.08 | 0.0326 | 0.0202 | 0.0120 |
| −0.06 | 0.0183 | 0.0114 | 0.0071 |
| −0.04 | 0.0081 | 0.0051 | 0.0033 |
| −0.02 | 0.0020 | 0.0013 | 0.0008 |
| 0.00 | 0.0000 | 0.0000 | 0.0000 |
| 0.02 | 0.0020 | 0.0013 | 0.0008 |
| 0.04 | 0.0081 | 0.0051 | 0.0033 |
| 0.06 | 0.0183 | 0.0114 | 0.0071 |
| 0.08 | 0.0326 | 0.0202 | 0.0120 |
| 0.10 | 0.0507 | 0.0314 | 0.0174 |
| 0.12 | 0.0723 | 0.0448 | 0.0222 |
| 0.14 | 0.0969 | 0.0602 | 0.0254 |
| 0.16 | 0.1243 | 0.0777 | 0.0263 |
| 0.18 | 0.1544 | 0.0973 | 0.0246 |
| 0.20 | 0.1873 | 0.1192 | 0.0208 |
| 0.22 | 0.2231 | 0.1427 | 0.0159 |
| 0.24 | 0.2620 | 0.1672 | 0.0107 |

Its rises and masses are found in the same way.

| Along | Rise (meV) | Mass (mₑ) |
| --- | --- | --- |
| [0 −1 0] | 8.10 | 0.75 |
| [−1 0 0] | 5.10 | 1.2 |
| [0 0 1] | 3.30 | 1.8 |

### Effective masses

The mass that counts for conduction averages over every valley and band that the carriers occupy. With one time τ between collisions, σ = ne²τ/m, so the calculated σ/τ and n give the tensor 1/m without any knowledge of τ.

For holes at 300 K, BoltzTraP2 returned these densities and conductivities, with σ/τ in 10¹⁶ S/(m s):

| Fermi level into the band (eV) | Holes per cm³ | xx | xy | xz | yy | yz | zz |
| --- | --- | --- | --- | --- | --- | --- | --- |
| −0.290 | 1.44×10¹⁶ | 0.0002 | 0.0001 | 0.0000 | 0.0024 | 0.0000 | 0.0000 |
| −0.270 | 3.12×10¹⁶ | 0.0004 | 0.0002 | 0.0000 | 0.0052 | 0.0001 | 0.0000 |
| −0.250 | 6.77×10¹⁶ | 0.0009 | 0.0005 | 0.0000 | 0.0113 | 0.0001 | 0.0000 |
| −0.230 | 1.47×10¹⁷ | 0.0019 | 0.0010 | 0.0000 | 0.0245 | 0.0003 | 0.0000 |
| −0.210 | 3.18×10¹⁷ | 0.0042 | 0.0022 | 0.0000 | 0.0532 | 0.0006 | 0.0000 |
| −0.190 | 6.89×10¹⁷ | 0.0091 | 0.0047 | 0.0000 | 0.1152 | 0.0013 | 0.0000 |
| −0.170 | 1.49×10¹⁸ | 0.0196 | 0.0102 | 0.0001 | 0.2497 | 0.0027 | 0.0001 |
| −0.150 | 3.24×10¹⁸ | 0.0425 | 0.0220 | 0.0002 | 0.5404 | 0.0059 | 0.0002 |
| −0.130 | 7.00×10¹⁸ | 0.0920 | 0.0475 | 0.0004 | 1.1678 | 0.0127 | 0.0004 |
| −0.110 | 1.51×10¹⁹ | 0.1987 | 0.1020 | 0.0008 | 2.5148 | 0.0273 | 0.0008 |
| −0.090 | 3.25×10¹⁹ | 0.4271 | 0.2170 | 0.0018 | 5.3745 | 0.0584 | 0.0016 |
| −0.070 | 6.92×10¹⁹ | 0.9091 | 0.4522 | 0.0036 | 11.3042 | 0.1229 | 0.0034 |

Between those rows, the 1.0×10¹⁷ holes per cm³ of a net doping of 10¹⁷ have this σ/τ, in the same unit:

```
    0.001312     0.000680     0.000006
    0.000680     0.016716     0.000182
    0.000006     0.000182     0.000005
```

Dividing by ne²/mₑ = 0.2818, also in that unit, gives 1/m in 1/mₑ:

```
    0.00466     0.00241     0.00002
    0.00241     0.05932     0.00064
    0.00002     0.00064     0.00002
```

Its principal masses are 17 along [0 1 0], over 30 along [1 0 0] and over 30 along [0 0 1]. The conductivity mass of grains side by side is their harmonic mean, 46.9 mₑ, which says only that the band is flat and its carriers are localised. The Fermi level lies 0.240 eV from the edge, inside the gap, where one parabolic band of free electrons would hold 2.34×10¹⁵ per cm³. The density-of-states mass is therefore (1.00×10¹⁷/2.34×10¹⁵)^(2/3) = 12.2 mₑ.

With four different tenths of the k-points left out of the fit, though never the two at the edges, the conductivity mass is 46.88, 46.93, 46.92 and 46.77. Its largest change, 0.11 mₑ, is taken as the error from the sampling.

For electrons at 300 K, BoltzTraP2 returned these densities and conductivities, with σ/τ in 10¹⁶ S/(m s):

| Fermi level into the band (eV) | Electrons per cm³ | xx | xy | xz | yy | yz | zz |
| --- | --- | --- | --- | --- | --- | --- | --- |
| −0.210 | 1.06×10¹⁶ | 0.0228 | 0.0012 | −0.0001 | 0.0369 | 0.0015 | 0.0043 |
| −0.190 | 2.29×10¹⁶ | 0.0494 | 0.0025 | −0.0002 | 0.0799 | 0.0032 | 0.0093 |
| −0.170 | 4.96×10¹⁶ | 0.1070 | 0.0055 | −0.0005 | 0.1732 | 0.0069 | 0.0202 |
| −0.150 | 1.07×10¹⁷ | 0.2318 | 0.0119 | −0.0011 | 0.3752 | 0.0150 | 0.0437 |
| −0.130 | 2.33×10¹⁷ | 0.5018 | 0.0258 | −0.0023 | 0.8123 | 0.0323 | 0.0945 |
| −0.110 | 5.03×10¹⁷ | 1.0847 | 0.0558 | −0.0050 | 1.7558 | 0.0698 | 0.2037 |
| −0.090 | 1.08×10¹⁸ | 2.3368 | 0.1202 | −0.0108 | 3.7828 | 0.1496 | 0.4365 |
| −0.070 | 2.32×10¹⁸ | 4.9995 | 0.2574 | −0.0229 | 8.0940 | 0.3168 | 0.9234 |
| −0.050 | 4.90×10¹⁸ | 10.5454 | 0.5438 | −0.0474 | 17.0753 | 0.6542 | 1.9022 |
| −0.030 | 1.01×10¹⁹ | 21.6375 | 1.1191 | −0.0937 | 35.0473 | 1.2874 | 3.7224 |
| −0.010 | 1.97×10¹⁹ | 42.2948 | 2.1978 | −0.1711 | 68.5439 | 2.3317 | 6.6604 |
| +0.010 | 3.61×10¹⁹ | 76.8320 | 4.0150 | −0.2783 | 124.6060 | 3.7480 | 10.4361 |
| +0.030 | 6.03×10¹⁹ | 127.3630 | 6.6796 | −0.3955 | 206.7000 | 5.2669 | 13.9620 |
| +0.050 | 9.20×10¹⁹ | 192.1440 | 10.0566 | −0.4965 | 311.9490 | 6.6110 | 16.1305 |

Between those rows, the 1.0×10¹⁷ electrons per cm³ of a net doping of 10¹⁷ have this σ/τ, in the same unit:

```
    0.2158     0.0111    -0.0010
    0.0111     0.3493     0.0139
   -0.0010     0.0139     0.0407
```

Dividing by ne²/mₑ = 0.2818, also in that unit, gives 1/m in 1/mₑ:

```
    0.766     0.039    -0.004
    0.039     1.240     0.049
   -0.004     0.049     0.144
```

Its principal masses are 0.80 along [0 1 0], 1.3 along [1 0 0] and 7.0 along [0 0 1]. The conductivity mass of grains side by side is their harmonic mean, 1.40 mₑ. The Fermi level lies 0.152 eV from the edge, inside the gap, where one parabolic band of free electrons would hold 7.05×10¹⁶ per cm³. The density-of-states mass is therefore (1.00×10¹⁷/7.05×10¹⁶)^(2/3) = 1.26 mₑ.

With four different tenths of the k-points left out of the fit, though never the two at the edges, the conductivity mass is 1.397, 1.396, 1.396 and 1.401. Its largest change, 0.0056 mₑ, is taken as the error from the sampling. BoltzTraP2's four fits and sums, for both carriers, took 14 s on 4 CPUs (Intel Xeon).

Hotter carriers reach further from the edge, where a band is no longer a parabola and other valleys begin:

| Carriers | T (K) | Lightest | Middle | Heaviest | Conductivity mass | Density-of-states mass |
| --- | --- | --- | --- | --- | --- | --- |
| holes | 300 | 16.8 | over 30 | over 30 | over 30 | 12.2 |
| holes | 600 | over 30 | over 30 | over 30 | over 30 | 8.98 |
| holes | 900 | over 30 | over 30 | over 30 | over 30 | 7.19 |
| electrons | 300 | 0.803 | 1.31 | 7.04 | 1.40 | 1.26 |
| electrons | 600 | 0.846 | 1.39 | 15.0 | 1.52 | 1.18 |
| electrons | 900 | 0.890 | 1.46 | 23.2 | 1.62 | 1.15 |

### The undoped crystal

A band holds carriers as N = 2(m kT/2πħ²)^(3/2) levels at its edge would, with m the density-of-states mass above. Heat then excites nᵢ = √(N_c N_v) exp(−E_g/2kT) of each kind. The gap is 1.695 + 3.506 = 5.201 eV, with the correction from the dielectric-dependent hybrid of r²SCAN, and is kept at its value for atoms at rest. Hybrids differ in how much exact exchange they mix in, and so in the gap. In the calculation of this polymorph's optics, HSE06 widens it by 3.105 − 1.675 = 1.430 eV. That would multiply nᵢ at 300 K by exp((3.506 − 1.430) eV/2kT), which is about 2.7×10¹⁷, and shows how uncertain nᵢ is.

| T (K) | N_c (per cm³) | N_v (per cm³) | E_g/2kT | nᵢ (per cm³) | Fermi level above the valence top (eV) |
| --- | --- | --- | --- | --- | --- |
| 300 | 3.56×10¹⁹ | 1.07×10²¹ | 100.60 | 3.99×10⁻²⁴ | 2.645 |
| 600 | 9.15×10¹⁹ | 1.91×10²¹ | 50.30 | 0.0597 | 2.679 |
| 900 | 1.61×10²⁰ | 2.51×10²¹ | 33.53 | 1.74×10⁶ | 2.707 |

### The Hall effect

With one kind of carrier alone, a Hall measurement gives n/r in place of the carriers' density n. With one time between collisions, the factor r is 1 for a single parabolic band, and departs from it where bands are warped or where light and heavy carriers conduct together. The sums were taken on a mesh of 81×75×25. For each carrier, S is the sum of v²(−∂f/∂E) along an axis, in 1/mₑ, and A is that of the slopes times the band's curvature in the plane of two axes, in 1/mₑ². For a field along axis 3, r₃ = A₁₂/(S₁S₂), and likewise for the others. None is given where the carriers would have to move along an axis with a mass over 3, since they would hop. A time that changes with energy would raise r. The fit and these sums took 6 s on 16 CPUs (Intel Xeon).

For electrons, axes 1, 2 and 3 lie along [0 −1 0], [−1 0 0] and [0 0 1].

| T (K) | Per cm³ | S₁ | S₂ | S₃ | A₂₃ | A₁₃ | A₁₂ | r₃ |
| --- | --- | --- | --- | --- | --- | --- | --- | --- |
| 300 | 10¹⁷ | 1.245 | 0.7626 | 0.1421 | 0.1190 | 0.1890 | 0.9524 | 1.00 |
| 300 | 10¹⁹ | 1.241 | 0.7596 | 0.1295 | 0.1088 | 0.1727 | 0.9453 | 1.00 |
| 300 | 10²⁰ | 1.203 | 0.7361 | 0.05831 | 0.05146 | 0.08067 | 0.8882 | 1.00 |
| 600 | 10¹⁷ | 1.181 | 0.7207 | 0.06710 | 0.05858 | 0.09129 | 0.8563 | 1.01 |
| 600 | 10¹⁹ | 1.179 | 0.7189 | 0.06404 | 0.05611 | 0.08731 | 0.8523 | 1.01 |
| 600 | 10²⁰ | 1.155 | 0.7033 | 0.04424 | 0.04019 | 0.06131 | 0.8170 | 1.01 |
| 900 | 10¹⁷ | 1.123 | 0.6868 | 0.04375 | 0.03971 | 0.06021 | 0.7817 | 1.01 |
| 900 | 10¹⁹ | 1.121 | 0.6856 | 0.04265 | 0.03882 | 0.05875 | 0.7789 | 1.01 |
| 900 | 10²⁰ | 1.102 | 0.6745 | 0.03483 | 0.03252 | 0.04833 | 0.7545 | 1.02 |

### Limits

A mass's error bar is its largest change when a tenth of the k-points is left out of the fit. That covers the sampling alone, and not the functional or the model. Along [0 0 1] the electrons' mass is over 3, so their motion that way would be by hopping, and band transport's values along it aren't to be believed. No Boltzmann mobility is given for holes. The holes' conductivity mass is over 3 electron masses, so they would go only about an atomic spacing between collisions, and band transport doesn't describe them. No Boltzmann mobility is given for electrons. It would need the static permittivity and the elastic constants of this cell from DFT. Whether the crystal can be doped is a question for its defects.

## Thermoelectric transport in CsZnCuF4 (S2)

The bands are VASP's, in r²SCAN, with a Hubbard U where the polymorph has one.

The values are those of state S2, which stands for the polymorph. The bands, and any rates of scattering, are those of the calculation of the carriers.

### From the bands alone

The Seebeck coefficient S is the mean entropy that a carrier takes with it, over its charge. It depends on how the time between collisions changes with energy, and not on its size, so with few carriers, all of one kind, the bands nearly settle it. Rigid bands are filled to each doping. Two simple models show how much it hangs on the scattering: one time for all carriers, and a rate in proportion to the density of states, as sound waves give. σ/τ is the conductivity for each second of that one time. A mean S is tr(σS)/tr σ, in which each direction counts by its conductivity, so off-diagonal terms can put it outside the three entries shown. The second model's rate can turn the sign of S, which is that model's doing and no prediction. Where heat excites about as many carriers as the doping gives, electrons and holes cancel in S, which then hangs on the gap and on the ratio of their times.

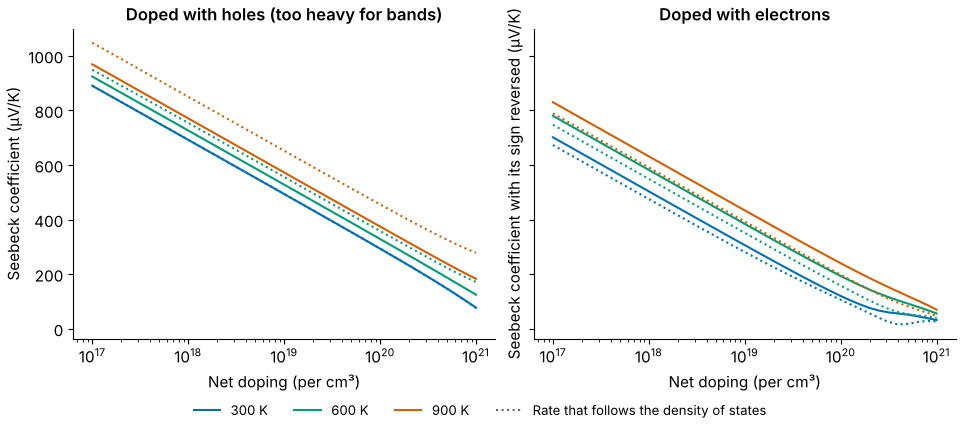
The Seebeck coefficient of CsZnCuF4 (S2) from its bands alone, for grains side by side. Solid lines give every carrier the same time between collisions, and dotted ones a rate of scattering in proportion to the density of states. Where the carriers are too heavy for bands, the values are only formal.

With holes, which are too heavy for band transport, so that these are formal values, BoltzTraP2's sums give the following, with S in μV/K:

| T (K) | Net doping per cm³ | Fermi level into the band (eV) | S xx | S yy | S zz | Mean S | Mean S in the second model | σ/τ (S/(m s)) |
| --- | --- | --- | --- | --- | --- | --- | --- | --- |
| 300 | 10¹⁷ | −0.240 | +971 | +886 | +846 | +890 | +890 | 6.01×10¹³ |
| 300 | 3×10¹⁷ | −0.212 | +877 | +791 | +751 | +796 | +796 | 1.80×10¹⁴ |
| 300 | 10¹⁸ | −0.180 | +774 | +687 | +647 | +692 | +692 | 6.01×10¹⁴ |
| 300 | 3×10¹⁸ | −0.152 | +680 | +593 | +553 | +597 | +598 | 1.80×10¹⁵ |
| 300 | 10¹⁹ | −0.121 | +576 | +489 | +449 | +494 | +494 | 5.99×10¹⁵ |
| 300 | 3×10¹⁹ | −0.092 | +482 | +394 | +354 | +399 | +399 | 1.79×10¹⁶ |
| 300 | 10²⁰ | −0.060 | +378 | +288 | +249 | +293 | +293 | 5.83×10¹⁶ |
| 300 | 3×10²⁰ | −0.029 | +284 | +189 | +151 | +195 | +195 | 1.64×10¹⁷ |
| 300 | 10²¹ | +0.012 | +174 | +66 | +41 | +77 | +75 | 4.19×10¹⁷ |
| 600 | 10¹⁷ | −0.510 | +1013 | +910 | +890 | +924 | +949 | 3.20×10¹³ |
| 600 | 3×10¹⁷ | −0.453 | +921 | +815 | +796 | +830 | +857 | 9.60×10¹³ |
| 600 | 10¹⁸ | −0.391 | +819 | +712 | +692 | +726 | +754 | 3.20×10¹⁴ |
| 600 | 3×10¹⁸ | −0.334 | +724 | +617 | +598 | +632 | +660 | 9.60×10¹⁴ |
| 600 | 10¹⁹ | −0.271 | +621 | +513 | +494 | +528 | +556 | 3.19×10¹⁵ |
| 600 | 3×10¹⁹ | −0.214 | +526 | +418 | +399 | +433 | +462 | 9.53×10¹⁵ |
| 600 | 10²⁰ | −0.151 | +422 | +313 | +294 | +329 | +358 | 3.12×10¹⁶ |
| 600 | 3×10²⁰ | −0.091 | +327 | +216 | +197 | +232 | +265 | 8.87×10¹⁶ |
| 600 | 10²¹ | −0.017 | +223 | +102 | +86 | +125 | +171 | 2.42×10¹⁷ |
| 900 | 10¹⁷ | −0.786 | +1086 | +934 | +924 | +969 | +1048 | 2.40×10¹³ |
| 900 | 3×10¹⁷ | −0.701 | +993 | +839 | +831 | +875 | +954 | 7.21×10¹³ |
| 900 | 10¹⁸ | −0.607 | +889 | +735 | +727 | +771 | +850 | 2.40×10¹⁴ |
| 900 | 3×10¹⁸ | −0.522 | +795 | +641 | +632 | +676 | +756 | 7.21×10¹⁴ |
| 900 | 10¹⁹ | −0.428 | +691 | +537 | +529 | +573 | +652 | 2.40×10¹⁵ |
| 900 | 3×10¹⁹ | −0.343 | +597 | +442 | +434 | +478 | +558 | 7.17×10¹⁵ |
| 900 | 10²⁰ | −0.248 | +493 | +338 | +330 | +375 | +456 | 2.36×10¹⁶ |
| 900 | 3×10²⁰ | −0.159 | +400 | +242 | +235 | +281 | +365 | 6.84×10¹⁶ |
| 900 | 10²¹ | −0.051 | +301 | +134 | +132 | +183 | +278 | 2.02×10¹⁷ |

With four different tenths of the k-points left out of the fit, the mean S at 300 K and 10¹⁹ holes per cm³ is +493.6, +493.5, +493.5 and +493.5.

With electrons, BoltzTraP2's sums give the following, with S in μV/K:

| T (K) | Net doping per cm³ | Fermi level into the band (eV) | S xx | S yy | S zz | Mean S | Mean S in the second model | σ/τ (S/(m s)) |
| --- | --- | --- | --- | --- | --- | --- | --- | --- |
| 300 | 10¹⁷ | −0.152 | −707 | −709 | −620 | −701 | −673 | 2.02×10¹⁵ |
| 300 | 3×10¹⁷ | −0.123 | −612 | −614 | −526 | −607 | −579 | 6.06×10¹⁵ |
| 300 | 10¹⁸ | −0.092 | −509 | −510 | −422 | −503 | −475 | 2.02×10¹⁶ |
| 300 | 3×10¹⁸ | −0.063 | −414 | −416 | −327 | −409 | −381 | 6.04×10¹⁶ |
| 300 | 10¹⁹ | −0.030 | −311 | −313 | −223 | −306 | −281 | 2.00×10¹⁷ |
| 300 | 3×10¹⁹ | +0.004 | −219 | −220 | −128 | −214 | −194 | 5.90×10¹⁷ |
| 300 | 10²⁰ | +0.055 | −122 | −123 | −31 | −120 | −106 | 1.88×10¹⁸ |
| 300 | 3×10²⁰ | +0.145 | −59 | −61 | −86 | −61 | −28 | 5.20×10¹⁸ |
| 300 | 10²¹ | +0.319 | −36 | −30 | +50 | −32 | −27 | 1.58×10¹⁹ |
| 600 | 10¹⁷ | −0.353 | −783 | −784 | −697 | −780 | −747 | 1.85×10¹⁵ |
| 600 | 3×10¹⁷ | −0.296 | −688 | −689 | −603 | −685 | −653 | 5.55×10¹⁵ |
| 600 | 10¹⁸ | −0.233 | −584 | −586 | −499 | −582 | −549 | 1.85×10¹⁶ |
| 600 | 3×10¹⁸ | −0.176 | −490 | −491 | −404 | −487 | −454 | 5.54×10¹⁶ |
| 600 | 10¹⁹ | −0.112 | −386 | −388 | −302 | −384 | −351 | 1.84×10¹⁷ |
| 600 | 3×10¹⁹ | −0.051 | −293 | −294 | −210 | −291 | −258 | 5.49×10¹⁷ |
| 600 | 10²⁰ | +0.027 | −194 | −195 | −122 | −193 | −158 | 1.79×10¹⁸ |
| 600 | 3×10²⁰ | +0.129 | −119 | −119 | −82 | −118 | −76 | 5.10×10¹⁸ |
| 600 | 10²¹ | +0.314 | −60 | −54 | +47 | −56 | −39 | 1.54×10¹⁹ |
| 900 | 10¹⁷ | −0.573 | −832 | −832 | −751 | −830 | −789 | 1.74×10¹⁵ |
| 900 | 3×10¹⁷ | −0.487 | −738 | −737 | −657 | −735 | −694 | 5.22×10¹⁵ |
| 900 | 10¹⁸ | −0.394 | −634 | −634 | −553 | −632 | −591 | 1.74×10¹⁶ |
| 900 | 3×10¹⁸ | −0.308 | −540 | −539 | −459 | −537 | −496 | 5.22×10¹⁶ |
| 900 | 10¹⁹ | −0.214 | −436 | −436 | −356 | −434 | −393 | 1.74×10¹⁷ |
| 900 | 3×10¹⁹ | −0.125 | −342 | −342 | −263 | −340 | −299 | 5.18×10¹⁷ |
| 900 | 10²⁰ | −0.018 | −242 | −241 | −168 | −240 | −198 | 1.70×10¹⁸ |
| 900 | 3×10²⁰ | +0.102 | −158 | −156 | −92 | −156 | −113 | 4.91×10¹⁸ |
| 900 | 10²¹ | +0.304 | −73 | −70 | +27 | −70 | −46 | 1.45×10¹⁹ |

With four different tenths of the k-points left out of the fit, the mean S at 300 K and 10¹⁹ electrons per cm³ is −306.4, −306.3, −306.0 and −306.1.

### Limits

The error bar on a Seebeck coefficient from the bands alone is its largest change when a tenth of the k-points is left out of the fit. That covers the sampling alone, and not the functional or the model. Along [0 0 1] the electrons' mass is over 3, so their motion that way would be by hopping, and band transport's values along it aren't to be believed. No power factor is given for holes. The holes' conductivity mass is over 3 electron masses, so they would go only about an atomic spacing between collisions, and band transport doesn't describe them. No power factor is given for electrons. It would need the static permittivity and the elastic constants of this cell from DFT. The holes are so heavy that they may hop, and the Seebeck coefficient of a band then doesn't apply. The bands are taken as rigid, and as they are at 0 K. Whether the crystal can be doped so far, or survives these temperatures, isn't decided here.
